# Simulated properties of Ca3Cr2Ga2O3F18, polymorph S28

The nominal charges in Ca3Cr2Ga2O3F18 are Ca +2, Cr +6, Ga +3, O -2 and F -1. A structure search gave the polymorphs and their orderings their names. “The learned potential” is the interatomic potential of that search. Our DFT code, like VASP, is a plane-wave DFT code. These logs supplement a report on the compound, whose other calculations supply the inputs that aren't derived here.

S28, an ordered state, as relaxed in r²SCAN+rVV10 with no U, in fractional coordinates:
P1; a 7.215, b 7.498, c 7.526, α 99.3, β 105.0, γ 108.7
Ca 0.571 0.516 0.756
Ca 0.062 0.051 0.412
Ca 0.123 0.574 0.459
Cr 0.601 0.144 0.326
Cr 0.968 0.324 0.847
Ga 0.454 0.001 0.813
Ga 0.607 0.638 0.300
O 0.938 0.902 0.033
O 0.046 0.903 0.935
O 0.130 0.330 0.028
F 0.994 0.147 0.677
F 0.434 0.235 0.826
F 0.476 0.991 0.059
F 0.539 0.356 0.253
F 0.893 0.702 0.307
F 0.694 0.932 0.363
F 0.462 0.764 0.718
F 0.874 0.260 0.310
F 0.277 0.362 0.512
F 0.703 0.282 0.590
F 0.861 0.490 0.942
F 0.103 0.513 0.755
F 0.541 0.620 0.043
F 0.718 0.656 0.558
F 0.353 0.635 0.309
F 0.342 0.025 0.351
F 0.745 0.113 0.861
F 0.191 0.892 0.631
Ca has 7 or 8 O/F at 2.21–2.68 Å; Cr has 5 or 6 O/F at 1.53–1.96 Å; Ga has 5 or 6 F at 1.79–2.03 Å; O–O contacts of 1.21 Å.
By those neighbours, the Ca polyhedra share corners and edges with one another and form chains; no two Cr share an anion; no two Ga share an anion. All the bonds between cations and anions together form isolated groups and a three-dimensional network.

A calculation below may use another cell or other axes, or relax the structure again.

## Magnetism of Ca3Cr2Ga2O3F18, polymorph S28

These runs look for the magnetic ground state. They fix a Hubbard U, try several fillings of the open shells, and go on to compare spin orders where there are any to compare.

Starting structure, polymorph S28, as r²SCAN+rVV10 relaxed it
atoms  volume (Å³ an atom)
28     12.825

Our DFT code, linear response in r²SCAN+U, polymorph S28, in a first state, with U in = Cr 4.0 eV, cell repeated 1×1×1
Crystal: 28 atoms, lattice volume = 359.089 Å³
Cr (atom 24 and its equivalents): n₀ = 3.9392, χ₀ = -0.1611 eV⁻¹, χ = -0.1069 eV⁻¹, U = 3.149 eV
Cr (atom 25 and its equivalents): n₀ = 4.0240, χ₀ = -0.4303 eV⁻¹, χ = -0.1279 eV⁻¹, U = 5.492 eV

Our DFT code, linear response in r²SCAN+U, polymorph S28, in the lowest state of the search below, with U in = Cr 4.32 eV, cell repeated 1×1×1
Crystal: 28 atoms, lattice volume = 359.089 Å³
Cr (atom 24 and its equivalents): n₀ = 3.9303, χ₀ = -0.1591 eV⁻¹, χ = -0.1060 eV⁻¹, U = 3.149 eV
Cr (atom 25 and its equivalents): n₀ = 4.0182, χ₀ = -0.4250 eV⁻¹, χ = -0.1274 eV⁻¹, U = 5.496 eV

U by element, polymorph S28. The U used comes from the state before the last search, as the mean over that element's sites, and the last column is how far it moves when recalculated in that search's lowest state
element  U used (eV)  from             change (eV)
Cr       4.32         linear response  0.0

Occupation-matrix control in r²SCAN+U, polymorph S28, Cr with 0 electrons on one of the cell's two Cr ions, over which the whole cell's energy is shared, while the others start as they last ended: 1 of 1 starts converged (the shell has 1 high-spin filling), and the lowest 1 are listed
start           above lowest (eV an ion)  gap (eV)  moments (μB)
↑ none, ↓ none  0.0000                    1.83      O |m| 0.44 to 0.60 Cr +2.40,+1.11

Occupation-matrix control in r²SCAN+U, polymorph S28, Cr with 1 electrons on one of the cell's two Cr ions, over which the whole cell's energy is shared, while the others start as they last ended: 5 of 5 starts converged, and the lowest 5 end within 1 meV an ion of each other
above lowest (eV an ion)  gap (eV)  moments (μB)
0.0000                    1.84      O |m| 0.44 to 0.60 Cr +2.40,+1.11

Our DFT code, U-ramping in r²SCAN+U, polymorph S28 (some columns)
ramp step   1: up U = 0.0000 eV  F+E_penalty+E_count = -36116.96946637 eV  (n_scf = 26, accepted)
ramp step   2: up U = 0.2500 eV  F+E_penalty+E_count = -36116.59317865 eV  (n_scf = 12, accepted)
ramp step   3: up U = 0.5000 eV  F+E_penalty+E_count = -36116.21822245 eV  (n_scf = 12, accepted)
ramp step   4: up U = 1.0000 eV  F+E_penalty+E_count = -36115.47235603 eV  (n_scf = 13, accepted)
ramp step   5: up U = 1.5000 eV  F+E_penalty+E_count = -36114.73202456 eV  (n_scf = 13, accepted)
ramp step   6: up U = 2.2500 eV  F+E_penalty+E_count = -36113.63246723 eV  (n_scf = 14, accepted)
ramp step   7: up U = 3.0000 eV  F+E_penalty+E_count = -36112.54718215 eV  (n_scf = 15, accepted)
ramp step   8: up U = 3.7500 eV  F+E_penalty+E_count = -36111.47797640 eV  (n_scf = 15, accepted)
ramp step   9: up U = 4.3200 eV  F+E_penalty+E_count = -36110.67755013 eV  (n_scf = 16, accepted)

The routes to the ground state at that U, polymorph S28. Each is named for its start, which the run is free to leave. The fillings tried have the nominal charge's count of electrons, or one within an electron of it. Where none of them beat the state that the search began with, an element's lowest filling is that state's
route                          E (eV)        gap (eV)  moments (μB)
lowest of all                  -36110.67755  1.834     O +0.53,+0.60,-0.44 Cr +2.40,+1.11
each element's lowest filling  -36110.67755  1.832     O +0.53,+0.60,-0.44 Cr +2.40,+1.11
Our code's search              -36110.67755  1.834     O +0.53,+0.60,-0.44 Cr +2.40,+1.11
U-ramping                      -36110.67755  1.834     O +0.53,+0.60,-0.44 Cr +2.40,+1.11

The state that goes on, after relaxation of the cell and atoms in r²SCAN+U+D4, polymorph S28
state      atoms  volume (Å³ an atom)  space group  E (eV)        gap (eV)  moments (μB)
filling 1  28     13.01                P1           -36112.31694  1.434     O +0.53,+0.60,-0.65 Cr +2.42,+1.35

The primitive cell to which the supercells and wavevectors below refer, and its spins, polymorph S28
a =   7.2752  -0.0167  -0.0167  (Å; length 7.275)
b =  -2.4424   7.1239   0.0255  (Å; length 7.531)
c =  -2.0163  -1.9648   7.0333  (Å; length 7.576)
element  fractional position   moment (μB)
O        0.9419 0.9052 0.0370  +0.53
Cr       0.5997 0.1414 0.3246  +2.42
Cr       0.9617 0.3264 0.8377  +1.35

Collinear spin orders in r²SCAN+U, polymorph S28, with each oxygen molecule as one spin at its centre: the lowest 14 of 29, each against parallel spins in its own supercell (rows of the matrix on the primitive cell)
supercell    spins      above parallel (meV a primitive cell)  gap (eV)
101/010/003  uuuuddduu  0.380                                  1.44
101/010/002  uddduu     0.571                                  1.44
100/020/001  uddduu     0.790                                  1.44
200/010/001  uuuddd     0.858                                  1.44
101/011/002  uuuddd     1.194                                  1.44
100/010/002  uddduu     1.221                                  1.44
100/011/002  uuuddd     1.819                                  1.44
100/010/002  uudddu     2.104                                  1.44
200/010/001  ududud     2.619                                  1.44
100/011/002  ududud     2.899                                  1.44
101/010/002  uudddu     2.945                                  1.44
110/020/001  uudddu     3.252                                  1.44
100/010/001  udu        3.283                                  1.43
101/011/002  ududud     3.378                                  1.44

The order that is called the lowest from here on, polymorph S28
uuu in 100/010/001

Heisenberg fit, E = −Σ J s·s′ over pairs of unit spins within 7.0 Å, polymorph S28: 29 orders, rms energy 4.347 meV, rms miss of an order that is left out 0.075 meV
pair   distance (Å)  pairs a cell  J (meV)  error (meV)
Cr–Cr  3.80–3.80     1             1.042    0.012
Cr–Cr  5.19–5.19     1             0.254    0.012
Cr–Cr  5.81–5.81     1             0.111    0.013
Cr–Cr  6.16–6.16     1             0.051    0.012
Cr–O   3.57–3.57     1             1.805    0.013
Cr–O   4.06–4.06     1             0.226    0.013
Cr–O   4.26–4.26     1             0.316    0.013
Cr–O   4.87–4.87     1             -0.021   0.013
Cr–O   5.91–5.91     1             0.003    0.013
Cr–O   6.26–6.26     1             0.006    0.012
Cr–O   6.77–6.77     1             0.008    0.012
Cr–O   6.82–6.82     1             0.007    0.011

Our DFT code, HSE06, polymorph S28, the lowest order, run in supercell 101/010/003
Crystal: 84 atoms, lattice volume = 1092.823 Å³
Magnetization: 18.0000 μB (351.0000 up, 333.0000 down)
Absolute magnetization: 22.5507 μB (∫|ρ↑−ρ↓|, with the PAW one-centre terms)
E sigma→0 (E₀):  -108127.731054 eV

Our DFT code, HSE06, polymorph S28, a rival (uuuuddduu in 101/010/003), run in supercell 101/010/003
Crystal: 84 atoms, lattice volume = 1092.823 Å³
Magnetization: 6.0000 μB (345.0000 up, 339.0000 down)
Absolute magnetization: 22.5538 μB (∫|ρ↑−ρ↓|, with the PAW one-centre terms)
E sigma→0 (E₀):  -108127.730600 eV

That rival above the lowest order, polymorph S28. It is the closest among the orders that fit one supercell with the lowest, kept their moments before the hybrid and differ from it in the fitted pairs' alignments. The hybrid's difference is rounded to a hundredth of a meV
functional  meV a primitive cell
r²SCAN+U    0.380
HSE06       0.150

Classical Monte Carlo on the fitted couplings, without anisotropy, polymorph S28. The order parameter m is the root of the spins' share in their strongest wavevector, and the other columns are the largest cell's. χ is from the net moment's mean square with nothing subtracted, so in a cell with a net moment it grows with the cell
T (K)  m, 648 spins  m, 1536 spins  m, 4320 spins  C (k_B a spin)  χ (μB/T a spin)  net moment / saturation  wavevector
1.23   0.887         0.882          0.879          1.03            1.62e+03         0.877                    0 0 0
1.63   0.843         0.839          0.834          1.25            1.1e+03          0.832                    0 0 0
2.01   0.800         0.796          0.789          0.98            795              0.787                    0 0 0
2.67   0.711         0.705          0.697          1.26            465              0.693                    0 0 0
3.54   0.551         0.528          0.516          1.62            191              0.512                    0 0 0
4.7    0.219         0.166          0.111          1.12            3.08             0.070                    0.083 0 0
5.81   0.180         0.127          0.084          0.68            0.864            0.041                    0.083 0 0.9
7.72   0.158         0.110          0.070          0.57            0.33             0.029                    0.083 0 0

Peaks in that Monte Carlo, polymorph S28
spins  peak of m's variance (K)  maximum of smoothed C (K)  its height (k_B a spin)
648    4.12                      3.8                        1.46
1536   4.06                      3.54                       1.52
4320   3.94                      3.8                        1.78
peak of m's variance for 8 sets of couplings drawn from the fit's errors, each cooled through half as many temperatures, 648 spins (K): 4.16, 4.02, 3.97, 3.98, 4.16, 3.9, 4.13, 4.12
their standard deviation (K): 0.1
m at the lowest temperature (0.278 K), from the smallest cell to the largest: 0.976, 0.975, 0.974
the largest cell's strongest wavevector at the 39 temperatures below the peak: 0 0 0 at 39
its highest m there: 0.974

The lowest order after its own relaxation in r²SCAN+U+D4, polymorph S28
state         atoms  volume (Å³ an atom)  space group  E (eV)        gap (eV)  moments (μB)
lowest order  28     13.01                P1           -36112.31694  1.434     O +0.53,+0.60,-0.65 Cr +2.42,+1.35



Our DFT code, the lowest of the runs with spin–orbit coupling, polymorph S28. Fully relativistic potentials give this energy a zero of its own.
r²SCAN+U gives a shell that isn't half full too little orbital moment, in an f shell by several times, so its orbital and total moments here are unreliable
Magnetization: |M| = 5.9984 μB,  M = (-0.6350, +5.9287, -0.6540) μB
E sigma→0 (E₀):  -36101.188961 eV
--- Hubbard shell moments (per corrected site; Tr N in electrons; μ in μ_B) ---
  shell 0 (Cr): Tr N=3.9127  μ_S=(-0.2986, +2.7875, -0.3077)  μ_L=(+0.0024, -0.0301, +0.0041)  μ=(-0.2962, +2.7574, -0.3036)
  shell 1 (Cr): Tr N=4.0042  μ_S=(-0.1951, +1.8216, -0.2009)  μ_L=(+0.0046, -0.0176, +0.0046)  μ=(-0.1905, +1.8040, -0.1963)

Our DFT code, high-frequency dielectric response in HSE06, polymorph S28
The run left the spins that it started with, so it sets no share of exact exchange, and the final method is HSE06+D4.

On the structure relaxed in HSE06+D4, polymorph S28 (28 atoms, P1, 13.186 Å³ an atom). The gaps are between the points of a coarse k-mesh, and so are upper limits
method and order        E (eV)        gap (eV)  net moment (μB)  moments (μB)
HSE06+D4, lowest order  -36046.16582  3.333     6.0              O +0.52,+0.58,-0.22 Cr +2.39,+0.85

The lowest order's own cell after that relaxation, and its moments over 0.3 μB, polymorph S28
a =   7.2642   0.0106   0.0573  (Å; length 7.264)
b =  -2.4118   7.1346  -0.0057  (Å; length 7.531)
c =  -1.9490  -1.9844   7.1013  (Å; length 7.627)
element  fractional position   moment (μB)
O        0.9530 0.9147 0.0371  +0.52
O        0.0483 0.8884 0.9364  +0.58
Cr       0.6015 0.1457 0.3241  +2.39
Cr       0.9616 0.3214 0.8405  +0.85

### Limits

An order is the lowest only among the collinear ones that were tried, and on the one state of the open shells that they started from. Any temperature is for classical spins with fitted couplings. For an open f shell that isn't half filled, those leave out the shell's large anisotropy, and the temperature is no prediction.

## Charges and bonding of Ca3Cr2Ga2O3F18 in polymorph S28

It is one ordered structure, in space group P1.

Bader's analysis divides space at the surfaces across which the electron density has no gradient, so that each nucleus has a basin. The basins were found in the density of all electrons, rebuilt from the projector-augmented waves, with the weights of Yu and Trinkle in critic2. The smooth valence density was then added up in them, since a grid can't resolve the cusps at the nuclei.

The cell has 28 atoms, and these vectors in Å, which fix the axes x, y and z and all fractional coordinates: a₁ = (7.2154, 0.0033, 0.0203); a₂ = (-2.4027, 7.1025, 0.0174); a₃ = (-1.9695, -1.9619, 6.9938). The density is that of r²SCAN+rVV10 in VASP at 600 eV, on a 3×3×3 mesh of k-points, and is tabulated on a grid of 128×128×128 points. A Hubbard U − J of 2.2 eV on the d shell of Cr is added, as calculated in VASP for this composition, chosen within the range tried to match HSE06's moment, and the structure is kept as it was relaxed, without a U and with the relaxation's own spins. The spins were started in the lowest collinear order that a search with its own U found for this cell, but didn't keep to that. In μB, within spheres, the atoms that began with a moment ended with these: O -0.54, -0.62; Cr +2.01, +0.92. No other start was run here, so this need not be the lowest state.

```
       N       E                     dE             d eps       ncg     rms          rms(c)
DAV:   1     0.615656633957E+04    0.61566E+04   -0.10952E+05  8296   0.221E+03
DAV:   2     0.110890925520E+04   -0.50477E+04   -0.48771E+04 10700   0.114E+03
DAV:   3    -0.149928505374E+03   -0.12588E+04   -0.11772E+04 14432   0.578E+02
DAV:   4    -0.347298344780E+03   -0.19737E+03   -0.19231E+03 15904   0.272E+02
DAV:   5    -0.366066877009E+03   -0.18769E+02   -0.18369E+02 15904   0.926E+01
DAV:   6    -0.368562662941E+03   -0.24958E+01   -0.24526E+01 15840   0.305E+01    0.550E+01
DAV:   7    -0.245777895735E+03    0.12278E+03   -0.17168E+02 14224   0.873E+01    0.371E+01
DAV:   8    -0.246935980947E+03   -0.11581E+01   -0.15747E+02 15320   0.595E+01    0.407E+01
DAV:   9    -0.237159730795E+03    0.97763E+01   -0.50603E+01 14992   0.412E+01    0.281E+01
DAV:  10    -0.237391687576E+03   -0.23196E+00   -0.36142E+01 15312   0.303E+01    0.269E+01
DAV:  11    -0.236783615511E+03    0.60807E+00   -0.20589E+01 14952   0.207E+01    0.216E+01
DAV:  12    -0.236724214912E+03    0.59401E-01   -0.27920E+01 14688   0.160E+01    0.213E+01
DAV:  13    -0.236585803753E+03    0.13841E+00   -0.10767E+01 14920   0.111E+01    0.123E+01
DAV:  14    -0.236919552600E+03   -0.33375E+00   -0.66842E-01 14272   0.730E+00    0.113E+01
DAV:  15    -0.237370135425E+03   -0.45058E+00   -0.11829E+00 15096   0.226E+00    0.145E+01
DAV:  16    -0.237421367616E+03   -0.51232E-01   -0.87890E-02 12144   0.147E+00    0.147E+01
DAV:  17    -0.238074904115E+03   -0.65354E+00   -0.89831E-02 14584   0.188E+00    0.137E+01
DAV:  18    -0.240033323305E+03   -0.19584E+01   -0.22204E+00 14184   0.147E+01    0.510E+00
DAV:  19    -0.240160788907E+03   -0.12747E+00   -0.66596E-01 15216   0.567E+00    0.385E+00
DAV:  20    -0.240291892374E+03   -0.13110E+00   -0.13712E-01 14880   0.259E+00    0.326E+00
DAV:  21    -0.240387951677E+03   -0.96059E-01   -0.39813E-02 14808   0.247E+00    0.254E+00
DAV:  22    -0.240433528256E+03   -0.45577E-01   -0.45708E-02 14168   0.252E+00    0.189E+00
DAV:  23    -0.240460808178E+03   -0.27280E-01   -0.33286E-02 14656   0.232E+00    0.124E+00
DAV:  24    -0.240467593190E+03   -0.67850E-02   -0.21822E-02 14952   0.190E+00    0.750E-01
DAV:  25    -0.240466115331E+03    0.14779E-02   -0.71199E-03 15504   0.981E-01    0.622E-01
DAV:  26    -0.240461352028E+03    0.47633E-02   -0.28927E-03 15288   0.593E-01    0.717E-01
DAV:  27    -0.240459546574E+03    0.18055E-02   -0.15274E-03 14872   0.434E-01    0.636E-01
DAV:  28    -0.240458763652E+03    0.78292E-03   -0.81800E-04 15008   0.257E-01    0.571E-01
DAV:  29    -0.240458781469E+03   -0.17817E-04   -0.87993E-05 10824   0.702E-02    0.574E-01
DAV:  30    -0.240459150406E+03   -0.36894E-03   -0.30926E-05  9112   0.586E-02    0.548E-01
DAV:  31    -0.240458784676E+03    0.36573E-03   -0.34543E-04 12792   0.183E-01    0.466E-01
DAV:  32    -0.240456851057E+03    0.19336E-02   -0.12890E-03 14464   0.391E-01    0.348E-01
DAV:  33    -0.240455777090E+03    0.10740E-02   -0.61169E-04 14888   0.241E-01    0.304E-01
DAV:  34    -0.240454320215E+03    0.14569E-02   -0.37382E-04 11944   0.321E-01    0.261E-01
DAV:  35    -0.240452667690E+03    0.16525E-02   -0.15635E-03 14488   0.485E-01    0.203E-01
DAV:  36    -0.240451579318E+03    0.10884E-02   -0.18334E-03 14320   0.585E-01    0.161E-01
DAV:  37    -0.240451470722E+03    0.10860E-03   -0.81436E-04 15080   0.295E-01    0.147E-01
DAV:  38    -0.240451480811E+03   -0.10089E-04   -0.85103E-05 11784   0.980E-02    0.147E-01
DAV:  39    -0.240451490739E+03   -0.99287E-05   -0.30572E-05  8936   0.578E-02    0.140E-01
DAV:  40    -0.240451500629E+03   -0.98893E-05   -0.24748E-05  7960   0.636E-02    0.128E-01
DAV:  41    -0.240451494618E+03    0.60105E-05   -0.14292E-05  7000   0.444E-02
   1 F= -.24045149E+03 E0= -.24045149E+03  d E =-.871987E-35  mag=     1.9993
```

This is critic2's table, with the atoms in order of atomic number. Volumes are in bohr³, each of 0.14818 Å³. The last column has the valence electrons in each basin, and the columns cp, ncp and mult, which label the sites, aren't used. Nor are Pop and Lap, the sums of the whole density and its Laplacian, which the cusps spoil.

```
* Integrated atomic properties
# Integrable properties 1 to 4
# Id   cp   ncp   Name  Z   mult     Volume            Pop             Lap          electrons
  1    1    1      O    8   --   9.27548486E+01  8.05802382E+00  1.74589096E-01  6.06330538E+00
  2    2    2      O    8   --   9.58408995E+01  7.92794804E+00 -1.95273916E-01  5.94053232E+00
  3    3    3      O    8   --   1.03722414E+02  8.47038036E+00  3.42621986E-02  6.49013147E+00
  4    4    4      F    9   --   8.54160372E+01  9.63550769E+00  1.27620332E-01  7.66019933E+00
  5    5    5      F    9   --   9.55982723E+01  9.74911665E+00 -2.22782993E+01  7.75100016E+00
  6    6    6      F    9   --   9.67073223E+01  9.72395057E+00 -1.24002190E+01  7.72872162E+00
  7    7    7      F    9   --   9.43082725E+01  9.71175820E+00  6.61009946E-02  7.74221990E+00
  8    8    8      F    9   --   9.39746205E+01  9.77743494E+00 -6.61140029E-01  7.79444446E+00
  9    9    9      F    9   --   8.63520211E+01  9.73508042E+00 -8.45553699E-01  7.76463189E+00
  10   10   10     F    9   --   9.15821114E+01  9.82917790E+00  1.72843681E-01  7.76206666E+00
  11   11   11     F    9   --   9.96068742E+01  9.77213016E+00  8.55283770E-03  7.78129538E+00
  12   12   12     F    9   --   9.38242609E+01  9.78933771E+00 -3.71297135E-01  7.82036493E+00
  13   13   13     F    9   --   8.55948809E+01  9.75546959E+00  1.42898324E-01  7.76316845E+00
  14   14   14     F    9   --   9.83671614E+01  9.63517931E+00 -4.53812045E-02  7.66505621E+00
  15   15   15     F    9   --   9.92256170E+01  9.63724105E+00 -3.72803779E-01  7.65772951E+00
  16   16   16     F    9   --   9.94723751E+01  9.73552183E+00 -1.27201199E+00  7.76188101E+00
  17   17   17     F    9   --   1.00801953E+02  9.77228092E+00  1.54329611E-01  7.77447509E+00
  18   18   18     F    9   --   1.02067567E+02  9.74322260E+00  2.20975156E+00  7.76313504E+00
  19   19   19     F    9   --   1.03384583E+02  9.76116451E+00 -1.03353978E+00  7.75581291E+00
  20   20   20     F    9   --   8.80787265E+01  9.68917173E+00  4.23320088E-01  7.70703820E+00
  21   21   21     F    9   --   8.82257228E+01  9.74744199E+00 -1.76464459E-05  7.76851305E+00
  22   22   22     Ca   20  --   7.70754568E+01  1.94767056E+01  2.94106276E+00  8.29761938E+00
  23   23   23     Ca   20  --   7.84333130E+01  1.80733438E+01  2.13502749E+00  8.29409945E+00
  24   24   24     Ca   20  --   8.17526983E+01  1.80750386E+01  7.24044711E-01  8.29018396E+00
  25   25   25     Cr   24  --   5.07075162E+01  2.13399524E+01 -1.41499126E-01  1.18868899E+01
  26   26   26     Cr   24  --   4.32114901E+01  2.09329118E+01  2.40347876E-01  1.16801614E+01
  27   27   27     Ga   31  --   5.19721293E+01  3.38785731E+01  3.09128427E+01  1.08271058E+01
  28   28   28     Ga   31  --   4.51912804E+01  2.76820343E+01 -8.50557700E-01  1.08082141E+01
------------------------------------------------------------------------------------------------
  Sum                            2.42325043E+03  3.59115100E+02 -3.23563398E-12  2.27999997E+02
```

critic2 took 7.6 s, reading the grids included, with 16 threads (AMD EPYC).

The basins hold 228.000 of the cell's 228 valence electrons, and fill 359.09 of its 359.09 Å³. An atom's charge is the valence count that the calculation gives it, less the electrons N in its basin. Its radius is that of a sphere of the basin's volume.

The moments are sums of VASP's spin density in soft-edged spheres round the atoms, as large as can be without overlapping (radii O 0.55 Å, Cr 0.69 Å). They miss the spin between the spheres, so they can lie below VASP's projected moments.

| Site | Atoms | Fractional position | Valence | N | Charge (e) | Volume (Å³) | Radius (Å) | Moment in a sphere (μB) |
| --- | --- | --- | --- | --- | --- | --- | --- | --- |
| Ca1 | 1 | 0.571 0.516 0.756 | 10 | 8.298 | +1.702 | 11.42 | 1.40 | 0.00 |
| Ca2 | 1 | 0.062 0.051 0.412 | 10 | 8.294 | +1.706 | 11.62 | 1.41 | 0.00 |
| Ca3 | 1 | 0.123 0.574 0.459 | 10 | 8.290 | +1.710 | 12.11 | 1.42 | 0.00 |
| Cr1 | 1 | 0.601 0.144 0.326 | 14 | 11.887 | +2.113 | 7.51 | 1.22 | +2.01 |
| Cr2 | 1 | 0.968 0.324 0.847 | 14 | 11.680 | +2.320 | 6.40 | 1.15 | +0.92 |
| Ga1 | 1 | 0.454 0.001 0.813 | 13 | 10.827 | +2.173 | 7.70 | 1.23 | 0.00 |
| Ga2 | 1 | 0.607 0.638 0.300 | 13 | 10.808 | +2.192 | 6.70 | 1.17 | 0.00 |
| O1 | 1 | 0.938 0.902 0.033 | 6 | 6.063 | -0.063 | 13.74 | 1.49 | -0.54 |
| O2 | 1 | 0.046 0.903 0.935 | 6 | 5.941 | +0.059 | 14.20 | 1.50 | -0.62 |
| O3 | 1 | 0.130 0.330 0.028 | 6 | 6.490 | -0.490 | 15.37 | 1.54 | -0.20 |
| F1 | 1 | 0.994 0.147 0.677 | 7 | 7.660 | -0.660 | 12.66 | 1.45 | +0.02 |
| F2 | 1 | 0.434 0.235 0.826 | 7 | 7.751 | -0.751 | 14.17 | 1.50 | 0.00 |
| F3 | 1 | 0.476 0.991 0.059 | 7 | 7.729 | -0.729 | 14.33 | 1.51 | 0.00 |
| F4 | 1 | 0.539 0.356 0.253 | 7 | 7.742 | -0.742 | 13.98 | 1.49 | +0.02 |
| F5 | 1 | 0.893 0.702 0.307 | 7 | 7.794 | -0.794 | 13.93 | 1.49 | 0.00 |
| F6 | 1 | 0.694 0.932 0.363 | 7 | 7.765 | -0.765 | 12.80 | 1.45 | +0.01 |
| F7 | 1 | 0.462 0.764 0.718 | 7 | 7.762 | -0.762 | 13.57 | 1.48 | 0.00 |
| F8 | 1 | 0.874 0.260 0.310 | 7 | 7.781 | -0.781 | 14.76 | 1.52 | +0.01 |
| F9 | 1 | 0.277 0.362 0.512 | 7 | 7.820 | -0.820 | 13.90 | 1.49 | 0.00 |
| F10 | 1 | 0.703 0.282 0.590 | 7 | 7.763 | -0.763 | 12.68 | 1.45 | +0.01 |
| F11 | 1 | 0.861 0.490 0.942 | 7 | 7.665 | -0.665 | 14.58 | 1.52 | +0.02 |
| F12 | 1 | 0.103 0.513 0.755 | 7 | 7.658 | -0.658 | 14.70 | 1.52 | +0.02 |
| F13 | 1 | 0.541 0.620 0.043 | 7 | 7.762 | -0.762 | 14.74 | 1.52 | 0.00 |
| F14 | 1 | 0.718 0.656 0.558 | 7 | 7.774 | -0.774 | 14.94 | 1.53 | 0.00 |
| F15 | 1 | 0.353 0.635 0.309 | 7 | 7.763 | -0.763 | 15.12 | 1.53 | -0.01 |
| F16 | 1 | 0.342 0.025 0.351 | 7 | 7.756 | -0.756 | 15.32 | 1.54 | +0.02 |
| F17 | 1 | 0.745 0.113 0.861 | 7 | 7.707 | -0.707 | 13.05 | 1.46 | +0.01 |
| F18 | 1 | 0.191 0.892 0.631 | 7 | 7.769 | -0.769 | 13.07 | 1.46 | 0.00 |

For an error bar the charges were found again in r²SCAN+U with lighter settings: 500 eV, a 2×2×2 mesh, a grid of 100×108×108 points and no rVV10.

```
* Integrated atomic properties
# Integrable properties 1 to 4
# Id   cp   ncp   Name  Z   mult     Volume            Pop             Lap          electrons
  1    1    1      O    8   --   9.29420719E+01  8.02815561E+00 -3.51886042E-01  6.06672566E+00
  2    2    2      O    8   --   9.58955798E+01  7.91820898E+00 -3.08315075E-01  5.94492484E+00
  3    3    3      O    8   --   1.03292269E+02  8.51279660E+00 -4.72262405E-01  6.48422955E+00
  4    4    4      F    9   --   8.52924962E+01  9.63074768E+00  6.62121900E-01  7.65692539E+00
  5    5    5      F    9   --   9.57675322E+01  9.72062182E+00 -3.17423971E-01  7.75048843E+00
  6    6    6      F    9   --   9.69089431E+01  9.68343845E+00 -6.87814967E-02  7.72833420E+00
  7    7    7      F    9   --   9.44084083E+01  9.68643626E+00  9.86716209E-01  7.74180012E+00
  8    8    8      F    9   --   9.38460339E+01  9.77493043E+00 -1.37304911E+00  7.79323752E+00
  9    9    9      F    9   --   8.65732178E+01  9.71880642E+00 -7.51084460E-01  7.76532850E+00
  10   10   10     F    9   --   9.15174306E+01  9.70087396E+00 -1.04422892E-01  7.76141666E+00
  11   11   11     F    9   --   9.93547194E+01  9.73366495E+00  2.43152883E-01  7.77970971E+00
  12   12   12     F    9   --   9.37668947E+01  9.79735412E+00 -3.56033984E-01  7.82103673E+00
  13   13   13     F    9   --   8.55837519E+01  9.70338449E+00 -3.57494690E-01  7.76292190E+00
  14   14   14     F    9   --   9.84097734E+01  9.71841923E+00  1.67402961E-01  7.66186615E+00
  15   15   15     F    9   --   9.88767136E+01  9.59356481E+00  1.15827018E+00  7.65386666E+00
  16   16   16     F    9   --   9.94909415E+01  9.79936840E+00 -3.89452236E-01  7.76157575E+00
  17   17   17     F    9   --   1.00702213E+02  9.78281303E+00  6.11868559E-02  7.77470205E+00
  18   18   18     F    9   --   1.01983663E+02  9.70923846E+00  2.65746894E-01  7.76173914E+00
  19   19   19     F    9   --   1.03032954E+02  9.76100836E+00  1.51788196E+00  7.75332972E+00
  20   20   20     F    9   --   8.78132376E+01  9.68554038E+00  2.86554034E-01  7.70416474E+00
  21   21   21     F    9   --   8.80983262E+01  9.81779754E+00 -4.05230555E-01  7.76745064E+00
  22   22   22     Ca   20  --   7.73272369E+01  1.80900694E+01  3.60230496E-01  8.29678429E+00
  23   23   23     Ca   20  --   7.86248262E+01  1.76046118E+01 -1.30967529E+00  8.29406049E+00
  24   24   24     Ca   20  --   8.19934951E+01  1.78502391E+01 -3.75144397E-01  8.28970410E+00
  25   25   25     Cr   24  --   5.07273472E+01  2.14139940E+01  3.05450705E-01  1.18890390E+01
  26   26   26     Cr   24  --   4.34191086E+01  2.11567725E+01 -2.94238800E-01  1.16917152E+01
  27   27   27     Ga   31  --   5.21325636E+01  2.77508280E+01  5.69343322E-01  1.08310956E+01
  28   28   28     Ga   31  --   4.53195326E+01  2.76503042E+01  5.90234673E-01  1.08116232E+01
  29    --   --    ??   --  --   1.49143956E-01  2.09127426E-04  6.02023394E-02  2.09013964E-04
------------------------------------------------------------------------------------------------
  Sum                            2.42325043E+03  3.50994198E+02 -6.05626660E-14  2.28000005E+02
```

critic2 took 4.6 s, reading the grids included, with 16 threads (AMD EPYC).

Then they were found with those settings in the hybrid HSE06, with no U.

```
       N       E                     dE             d eps       ncg     rms          rms(c)
DAV:   1    -0.218894491343E+03   -0.21889E+03   -0.24072E+00  7060   0.215E+01    0.219E+00
DAV:   2    -0.218941638786E+03   -0.47147E-01   -0.59841E-01  7020   0.993E+00    0.212E+00
DAV:   3    -0.218949898946E+03   -0.82602E-02   -0.11208E-01  7828   0.323E+00    0.191E+00
DAV:   4    -0.218948971363E+03    0.92758E-03   -0.21427E-02  6100   0.162E+00    0.149E+00
DAV:   5    -0.218949213320E+03   -0.24196E-03   -0.60689E-03  5384   0.916E-01    0.117E+00
DAV:   6    -0.218948640178E+03    0.57314E-03   -0.12683E-03  3120   0.647E-01    0.888E-01
DAV:   7    -0.218948507729E+03    0.13245E-03   -0.86091E-04  2492   0.403E-01    0.669E-01
DAV:   8    -0.218948419654E+03    0.88075E-04   -0.77205E-04  2320   0.402E-01    0.501E-01
DAV:   9    -0.218948415039E+03    0.46149E-05   -0.56428E-04  2224   0.367E-01    0.376E-01
DAV:  10    -0.218948426500E+03   -0.11461E-04   -0.50336E-04  2208   0.338E-01    0.282E-01
DAV:  11    -0.218948454097E+03   -0.27597E-04   -0.45328E-04  2168   0.325E-01    0.211E-01
DAV:  12    -0.218948485064E+03   -0.30967E-04   -0.39813E-04  2140   0.302E-01    0.160E-01
DAV:  13    -0.218948514417E+03   -0.29353E-04   -0.32912E-04  2140   0.280E-01    0.121E-01
DAV:  14    -0.218948540931E+03   -0.26514E-04   -0.27950E-04  2116   0.255E-01
   1 F= -.21894854E+03 E0= -.21894854E+03  d E =-.428887E-19  mag=     6.0000
```

```
* Integrated atomic properties
# Integrable properties 1 to 4
# Id   cp   ncp   Name  Z   mult     Volume            Pop             Lap          electrons
  1    1    1      O    8   --   9.30795743E+01  8.02631081E+00 -3.52863665E-01  6.06306580E+00
  2    2    2      O    8   --   9.60390744E+01  7.91877541E+00 -3.07241703E-01  5.93928130E+00
  3    3    3      O    8   --   1.03105755E+02  8.49805628E+00 -5.20664185E-01  6.46963566E+00
  4    4    4      F    9   --   8.53666176E+01  9.64056802E+00  6.27715448E-01  7.66701852E+00
  5    5    5      F    9   --   9.59955166E+01  9.72869508E+00 -2.21790996E-01  7.75877453E+00
  6    6    6      F    9   --   9.69815474E+01  9.68847277E+00 -2.01676444E-02  7.73329857E+00
  7    7    7      F    9   --   9.44641246E+01  9.69118099E+00  9.97202021E-01  7.74654395E+00
  8    8    8      F    9   --   9.38869141E+01  9.78347609E+00 -1.40386923E+00  7.80174857E+00
  9    9    9      F    9   --   8.66043887E+01  9.72409661E+00 -7.35167259E-01  7.77054470E+00
  10   10   10     F    9   --   9.16750647E+01  9.70908798E+00 -1.72965384E-01  7.76966320E+00
  11   11   11     F    9   --   9.94371925E+01  9.73956885E+00  2.65010720E-01  7.78585960E+00
  12   12   12     F    9   --   9.39183311E+01  9.80847813E+00 -3.23901361E-01  7.83242835E+00
  13   13   13     F    9   --   8.56061023E+01  9.70906959E+00 -3.57565817E-01  7.76856615E+00
  14   14   14     F    9   --   9.85328789E+01  9.72832579E+00  1.55515000E-01  7.67215904E+00
  15   15   15     F    9   --   9.90736278E+01  9.60393415E+00  1.08087184E+00  7.66428060E+00
  16   16   16     F    9   --   9.95673729E+01  9.80846711E+00 -4.05941212E-01  7.77056739E+00
  17   17   17     F    9   --   1.00872945E+02  9.79114006E+00  9.51871523E-02  7.78294158E+00
  18   18   18     F    9   --   1.02215885E+02  9.72019262E+00  3.33534824E-01  7.77243803E+00
  19   19   19     F    9   --   1.03032027E+02  9.76618734E+00  1.40956215E+00  7.75862223E+00
  20   20   20     F    9   --   8.79230391E+01  9.69379250E+00  2.91715562E-01  7.71247643E+00
  21   21   21     F    9   --   8.82357644E+01  9.82641165E+00 -3.66034383E-01  7.77616588E+00
  22   22   22     Ca   20  --   7.70300576E+01  1.80726172E+01  4.55369065E-01  8.27966298E+00
  23   23   23     Ca   20  --   7.83640578E+01  1.75869795E+01 -1.27914392E+00  8.27673376E+00
  24   24   24     Ca   20  --   8.17414706E+01  1.78326063E+01 -3.64029144E-01  8.27244763E+00
  25   25   25     Cr   24  --   5.08086842E+01  2.14087632E+01  2.66101081E-01  1.18827622E+01
  26   26   26     Cr   24  --   4.34811366E+01  2.11297534E+01 -2.94440456E-01  1.16716033E+01
  27   27   27     Ga   31  --   5.12694945E+01  2.77286186E+01  5.73562405E-01  1.08089865E+01
  28   28   28     Ga   31  --   4.47942207E+01  2.76304248E+01  5.15433256E-01  1.07915402E+01
  29    --   --    ??   --  --   1.47559496E-01  1.87379613E-04  5.90058363E-02  1.88165480E-04
------------------------------------------------------------------------------------------------
  Sum                            2.42325043E+03  3.50994238E+02 -3.27495669E-12  2.28000005E+02
```

The error bar is the root of the sum of the squares of the two changes in each element's mean. It covers the settings and the choice between these two functionals, and not the choice of how to divide space.

| Element | First run (e) | Lighter settings (e) | HSE06 (e) | ± |
| --- | --- | --- | --- | --- |
| Ca | +1.706 | +1.706 | +1.724 | 0.017 |
| Cr | +2.216 | +2.210 | +2.223 | 0.015 |
| Ga | +2.182 | +2.179 | +2.200 | 0.021 |
| O | -0.165 | -0.165 | -0.157 | 0.008 |
| F | -0.746 | -0.744 | -0.752 | 0.008 |

Hirshfeld's rule divides space otherwise. It shares the density at each point among the atoms in proportion to their free, neutral densities, and usually gives smaller charges. Here it was applied to the smooth valence density of the first run.

```
* Integrated atomic properties
# Integrable properties 1 to 4
# Id   cp   ncp   Name  Z   mult     Volume            Pop             Lap          electrons
  1    1    1      O    8   --   7.63070585E+01  7.89830183E+00 -6.68574100E-01  5.90399825E+00
  2    2    2      O    8   --   8.48820875E+01  7.86543660E+00 -3.30939417E-01  5.87830414E+00
  3    3    3      O    8   --   7.81278353E+01  8.09451300E+00 -8.31190350E-01  6.11794117E+00
  4    4    4      F    9   --   6.09834180E+01  9.18005787E+00 -1.91606075E+00  7.20592213E+00
  5    5    5      F    9   --   6.27372133E+01  9.20190688E+00 -2.12230358E+00  7.20050952E+00
  6    6    6      F    9   --   6.44761098E+01  9.19170771E+00 -2.06690991E+00  7.19398730E+00
  7    7    7      F    9   --   6.26651835E+01  9.17919454E+00 -2.12415336E+00  7.20850496E+00
  8    8    8      F    9   --   6.03502305E+01  9.20916330E+00 -2.30301382E+00  7.22455459E+00
  9    9    9      F    9   --   5.76196165E+01  9.17623504E+00 -2.28631728E+00  7.20512375E+00
  10   10   10     F    9   --   5.94251582E+01  9.25609437E+00 -2.29120632E+00  7.18621246E+00
  11   11   11     F    9   --   6.26563136E+01  9.22760145E+00 -2.23760171E+00  7.23766339E+00
  12   12   12     F    9   --   5.99786085E+01  9.23887597E+00 -2.30758794E+00  7.27019728E+00
  13   13   13     F    9   --   5.75296394E+01  9.22006541E+00 -2.21922692E+00  7.22879959E+00
  14   14   14     F    9   --   6.61434278E+01  9.17873963E+00 -1.89177599E+00  7.20970348E+00
  15   15   15     F    9   --   6.55840725E+01  9.16429936E+00 -1.97328919E+00  7.18597290E+00
  16   16   16     F    9   --   6.59905976E+01  9.21560124E+00 -2.04002360E+00  7.23914743E+00
  17   17   17     F    9   --   6.46914459E+01  9.23074114E+00 -2.13843307E+00  7.23043284E+00
  18   18   18     F    9   --   6.52262362E+01  9.21294462E+00 -2.09756890E+00  7.23019985E+00
  19   19   19     F    9   --   6.57010884E+01  9.26414623E+00 -2.02358025E+00  7.25969517E+00
  20   20   20     F    9   --   6.06402001E+01  9.17484880E+00 -2.05596628E+00  7.19117635E+00
  21   21   21     F    9   --   5.86131154E+01  9.17690954E+00 -2.28883606E+00  7.19560334E+00
  22   22   22     Ca   20  --   1.81309021E+02  2.08518498E+01  6.16076375E+00  9.67046459E+00
  23   23   23     Ca   20  --   1.81243738E+02  1.94229191E+01  5.98819831E+00  9.64129942E+00
  24   24   24     Ca   20  --   1.89071365E+02  1.93932458E+01  5.84176441E+00  9.60590797E+00
  25   25   25     Cr   24  --   1.27397945E+02  2.27403882E+01  5.49085702E+00  1.32823037E+01
  26   26   26     Cr   24  --   1.23750912E+02  2.24395153E+01  5.23571919E+00  1.31785130E+01
  27   27   27     Ga   31  --   1.35781998E+02  3.54141271E+01  5.52674518E+00  1.23797527E+01
  28   28   28     Ga   31  --   1.24366789E+02  2.92956699E+01  5.97051092E+00  1.24381057E+01
------------------------------------------------------------------------------------------------
  Sum                            2.42325043E+03  3.59115100E+02 -3.45616868E-11  2.27999997E+02
```

critic2 took 14.0 s, reading the grids included, with 16 threads (AMD EPYC).

| Element | Valence | Mean N | Hirshfeld charge (e) | Bader charge (e) |
| --- | --- | --- | --- | --- |
| Ca | 10 | 9.639 | +0.361 | +1.706 |
| Cr | 14 | 13.230 | +0.770 | +2.216 |
| Ga | 13 | 12.409 | +0.591 | +2.182 |
| O | 6 | 5.967 | +0.033 | -0.165 |
| F | 7 | 7.217 | -0.217 | -0.746 |

The nominal charges are oxidation states that were assumed with the composition, and not calculated, so they need not be this structure's. Against them the mean Bader charges are Ca +1.71 for +2 (85%), Cr +2.22 for +6 (37%), Ga +2.18 for +3 (73%), O -0.16 for -2 (8%) and F -0.75 for -1 (75%).

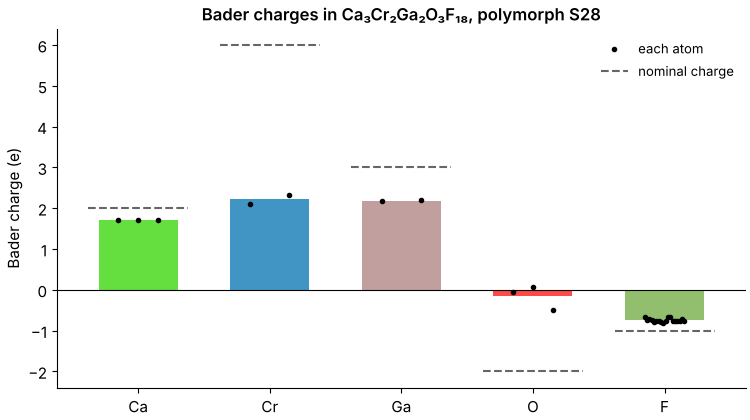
The Bader charge of each atom (dots) and each element's mean (bars), with the assumed nominal charges (dashed).

Neighbours are pairs with no third atom in the sphere that they span, and within 1.2 times either atom's nearest distance, with each distance scaled by the two covalent radii. A contact with under a fifth of the density of the densest one between the same elements is left out, as is one whose line dips twice. Along each pair's straight line the density of all electrons was interpolated, and its least value found. That lies close to the bond critical point of an unbent bond. It is low where closed shells touch, and higher where electrons are shared. Its place divides the distance into two radii.

| Pair | Distance (Å) | In the cell | Least density (e/Å³) | First radius (Å) | Second radius (Å) |
| --- | --- | --- | --- | --- | --- |
| O1–O2 | 1.207 | 1 | 3.741 | 0.60 | 0.60 |
| Cr2–O3 | 1.530 | 1 | 2.230 | 0.80 | 0.73 |
| Ga1–F2 | 1.794 | 1 | 0.844 | 0.88 | 0.91 |
| Ga1–F7 | 1.827 | 1 | 0.770 | 0.88 | 0.95 |
| Ga1–F3 | 1.828 | 1 | 0.751 | 0.90 | 0.93 |
| Ga2–F13 | 1.836 | 1 | 0.752 | 0.88 | 0.95 |
| Ga2–F15 | 1.851 | 1 | 0.722 | 0.91 | 0.94 |
| Ga2–F14 | 1.861 | 1 | 0.709 | 0.91 | 0.95 |
| Ga1–F18 | 1.862 | 1 | 0.708 | 0.91 | 0.95 |
| Ga1–F17 | 1.900 | 1 | 0.615 | 0.93 | 0.97 |
| Ga2–F5 | 1.948 | 1 | 0.564 | 0.95 | 0.99 |
| Ga2–F4 | 1.956 | 1 | 0.531 | 0.96 | 1.00 |
| Ga2–F6 | 2.027 | 1 | 0.443 | 0.99 | 1.03 |
| Cr2–F1 | 1.788 | 1 | 0.935 | 0.89 | 0.89 |
| Cr2–F12 | 1.796 | 1 | 0.920 | 0.90 | 0.90 |
| Cr2–F11 | 1.803 | 1 | 0.904 | 0.90 | 0.90 |
| Cr1–F16 | 1.868 | 1 | 0.694 | 0.92 | 0.95 |
| Cr2–F17 | 1.902 | 1 | 0.647 | 0.95 | 0.95 |
| Cr1–F4 | 1.904 | 1 | 0.605 | 0.93 | 0.97 |
| Cr1–F10 | 1.911 | 1 | 0.602 | 0.94 | 0.97 |
| Cr1–F8 | 1.927 | 1 | 0.583 | 0.94 | 0.98 |
| Cr1–F6 | 1.949 | 1 | 0.535 | 0.96 | 0.99 |
| Cr1–F3 | 1.956 | 1 | 0.503 | 0.96 | 1.00 |
| Cr2–F10 | 2.238 | 1 | 0.274 | 1.10 | 1.14 |
| Ca3–F15 | 2.212 | 1 | 0.312 | 1.13 | 1.08 |
| Ca2–F9 | 2.221 | 1 | 0.315 | 1.13 | 1.09 |
| Ca1–F9 | 2.222 | 1 | 0.313 | 1.13 | 1.09 |
| Ca2–F1 | 2.231 | 1 | 0.285 | 1.14 | 1.09 |
| Ca1–F2 | 2.232 | 1 | 0.291 | 1.14 | 1.09 |
| Ca2–F16 | 2.246 | 1 | 0.285 | 1.15 | 1.10 |
| Ca3–F9 | 2.248 | 1 | 0.296 | 1.15 | 1.10 |
| Ca1–F14 | 2.252 | 1 | 0.286 | 1.15 | 1.10 |
| Ca1–F13 | 2.264 | 1 | 0.269 | 1.15 | 1.11 |
| Ca1–F7 | 2.273 | 1 | 0.257 | 1.16 | 1.11 |
| Ca1–F11 | 2.285 | 1 | 0.256 | 1.17 | 1.12 |
| Ca3–F5 | 2.311 | 1 | 0.247 | 1.18 | 1.13 |
| Ca3–F8 | 2.333 | 1 | 0.230 | 1.19 | 1.14 |
| Ca3–F18 | 2.348 | 1 | 0.222 | 1.20 | 1.15 |
| Ca2–F18 | 2.349 | 1 | 0.217 | 1.20 | 1.15 |
| Ca3–F12 | 2.375 | 1 | 0.196 | 1.21 | 1.16 |
| Ca2–F5 | 2.395 | 1 | 0.202 | 1.22 | 1.17 |
| Ca2–F6 | 2.420 | 1 | 0.186 | 1.23 | 1.19 |
| Ca2–F8 | 2.468 | 1 | 0.165 | 1.23 | 1.23 |
| Ca3–F7 | 2.494 | 1 | 0.151 | 1.25 | 1.25 |
| Ca1–F10 | 2.557 | 1 | 0.126 | 1.28 | 1.28 |
| Ca2–O1 | 2.684 | 1 | 0.093 | 1.34 | 1.34 |

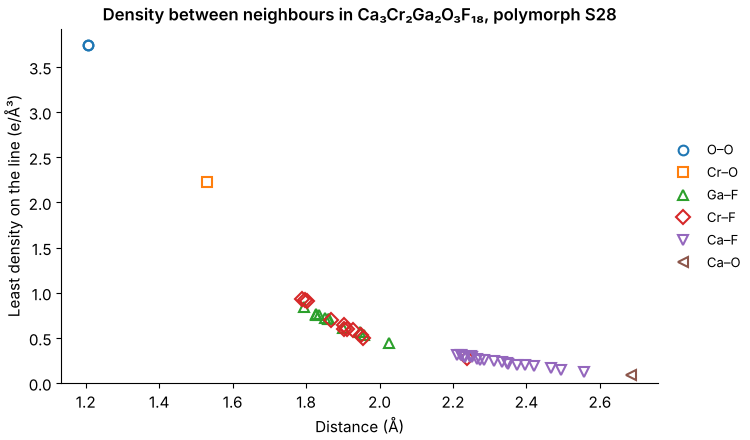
The least electron density on the straight line between each pair of neighbours, against their distance.

This is the density in e/Å³ along the densest contact of each pair of elements, against the share of the way from the first atom to the second.

| Share | O–O, 1.21 Å | Cr–O, 1.53 Å | Ga–F, 1.79 Å | Cr–F, 1.79 Å | Ca–F, 2.22 Å | Ca–O, 2.68 Å |
| --- | --- | --- | --- | --- | --- | --- |
| 0.15 | 15.3 | 30.8 | 56.2 | 20.1 | 8.25 | 6.05 |
| 0.20 | 7.23 | 16.4 | 27.9 | 13.9 | 5.43 | 4.11 |
| 0.25 | 5.61 | 12.4 | 12 | 9.08 | 3.79 | 2.24 |
| 0.30 | 4.93 | 8.56 | 5.14 | 5.15 | 2.26 | 1.07 |
| 0.35 | 4.42 | 5.52 | 2.37 | 2.8 | 1.24 | 0.488 |
| 0.40 | 4.05 | 3.63 | 1.29 | 1.61 | 0.677 | 0.225 |
| 0.45 | 3.82 | 2.64 | 0.911 | 1.08 | 0.407 | 0.121 |
| 0.50 | 3.74 | 2.26 | 0.85 | 0.935 | 0.317 | 0.0934 |
| 0.55 | 3.82 | 2.29 | 0.996 | 1.05 | 0.352 | 0.115 |
| 0.60 | 4.04 | 2.62 | 1.35 | 1.39 | 0.505 | 0.188 |
| 0.65 | 4.41 | 3.21 | 1.98 | 2.02 | 0.833 | 0.341 |
| 0.70 | 4.91 | 4.1 | 3 | 3.06 | 1.47 | 0.657 |
| 0.75 | 5.58 | 5.24 | 4.62 | 4.7 | 2.65 | 1.3 |
| 0.80 | 7.2 | 6.59 | 7.03 | 7.13 | 4.8 | 2.53 |
| 0.85 | 15.2 | 9.33 | 10.2 | 10.3 | 8.29 | 4.65 |

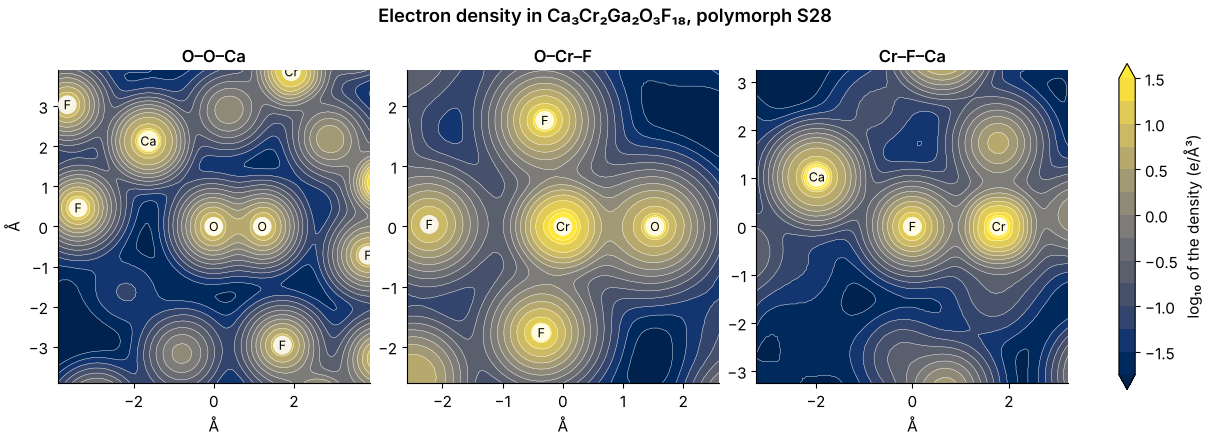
The density of all electrons in planes through O–O–Ca, O–Cr–F and Cr–F–Ca, with contours a quarter of a decade apart. Atoms within 0.35 Å of a plane are labelled.

The electron localisation function, ELF, is near 1 where electrons pair, 0.5 in a uniform gas, and near 0 between closed shells. It was found from the smooth valence orbitals, as the mean of the two spins', on a grid of 48×48×48 points, so it is only qualitative near a nucleus, and means nothing inside the cores. These are its values along the same lines.

| Share | O–O | Cr–O | Ga–F | Cr–F | Ca–F | Ca–O |
| --- | --- | --- | --- | --- | --- | --- |
| 0.25 | 0.47 | 0.67 | 0.04 | 0.70 | 0.86 | 0.87 |
| 0.30 | 0.59 | 0.66 | 0.09 | 0.64 | 0.85 | 0.82 |
| 0.35 | 0.69 | 0.57 | 0.14 | 0.48 | 0.76 | 0.63 |
| 0.40 | 0.76 | 0.45 | 0.16 | 0.28 | 0.45 | 0.26 |
| 0.45 | 0.80 | 0.36 | 0.17 | 0.16 | 0.14 | 0.04 |
| 0.50 | 0.82 | 0.36 | 0.24 | 0.18 | 0.07 | 0.02 |
| 0.55 | 0.80 | 0.49 | 0.42 | 0.37 | 0.15 | 0.09 |
| 0.60 | 0.76 | 0.65 | 0.66 | 0.63 | 0.41 | 0.41 |
| 0.65 | 0.68 | 0.75 | 0.80 | 0.78 | 0.70 | 0.74 |
| 0.70 | 0.58 | 0.76 | 0.81 | 0.80 | 0.81 | 0.86 |
| 0.75 | 0.47 | 0.71 | 0.78 | 0.78 | 0.84 | 0.89 |

| Pair | Mean ELF where the density is least |
| --- | --- |
| O–O | 0.82 |
| Cr–O | 0.40 |
| Ga–F | 0.17 |
| Cr–F | 0.12 |
| Ca–F | 0.05 |
| Ca–O | 0.02 |

Its maxima above 0.6 that lie over 0.45 Å from every nucleus mark bonding pairs, lone pairs, or the closed outer shell of an anion or a cation. One this close to a heavy atom can lie inside its core. In a void with almost no density the function is unreliable. Those over 0.5 Å beyond the nearest atom's covalent radius aren't listed. This is the highest beside each site.

| Nearest site | ELF | Fractional position | Distance (Å) | Next nearest | Its distance (Å) |
| --- | --- | --- | --- | --- | --- |
| O2 | 0.90 | 0.062 0.833 0.896 | 0.62 | O1 | 1.66 |
| O1 | 0.90 | 0.958 0.958 0.104 | 0.58 | O2 | 1.62 |
| O3 | 0.89 | 0.188 0.312 0.083 | 0.57 | Cr2 | 2.09 |
| Ca3 | 0.88 | 0.104 0.542 0.375 | 0.60 | F15 | 1.93 |
| Ca1 | 0.88 | 0.646 0.583 0.812 | 0.60 | F11 | 2.00 |
| Ca2 | 0.88 | 0.146 0.083 0.479 | 0.62 | F9 | 1.94 |
| F3 | 0.86 | 0.438 0.917 0.062 | 0.55 | Ga1 | 2.09 |
| F17 | 0.86 | 0.750 0.042 0.833 | 0.56 | Ga1 | 2.02 |
| F12 | 0.86 | 0.104 0.583 0.792 | 0.55 | Cr2 | 2.04 |
| F4 | 0.86 | 0.458 0.333 0.208 | 0.54 | Ga2 | 2.09 |
| F11 | 0.86 | 0.917 0.562 0.958 | 0.54 | Cr2 | 2.03 |
| F2 | 0.85 | 0.354 0.229 0.812 | 0.55 | Ga1 | 2.06 |
| F13 | 0.85 | 0.479 0.646 0.021 | 0.54 | Ga2 | 2.08 |
| F1 | 0.85 | 0.979 0.083 0.708 | 0.56 | Cr2 | 1.97 |
| F15 | 0.85 | 0.333 0.688 0.271 | 0.55 | Ga2 | 2.09 |
| F18 | 0.85 | 0.146 0.938 0.646 | 0.56 | Ca2 | 2.10 |
| F5 | 0.85 | 0.875 0.688 0.229 | 0.55 | Ga2 | 2.07 |
| F6 | 0.85 | 0.708 0.938 0.438 | 0.53 | Ga2 | 2.11 |
| F7 | 0.85 | 0.542 0.771 0.729 | 0.55 | Ca1 | 2.03 |
| F14 | 0.85 | 0.750 0.729 0.604 | 0.54 | Ga2 | 2.14 |
| F10 | 0.85 | 0.667 0.333 0.604 | 0.54 | Ca1 | 2.04 |
| F16 | 0.85 | 0.292 0.958 0.292 | 0.56 | Cr1 | 2.14 |
| F8 | 0.85 | 0.875 0.292 0.250 | 0.55 | Cr1 | 2.20 |
| F9 | 0.84 | 0.312 0.354 0.458 | 0.54 | Ca2 | 2.32 |
| Cr1 | 0.79 | 0.667 0.146 0.375 | 0.52 | F6 | 1.67 |
| Cr2 | 0.79 | 0.917 0.333 0.792 | 0.51 | F12 | 1.69 |

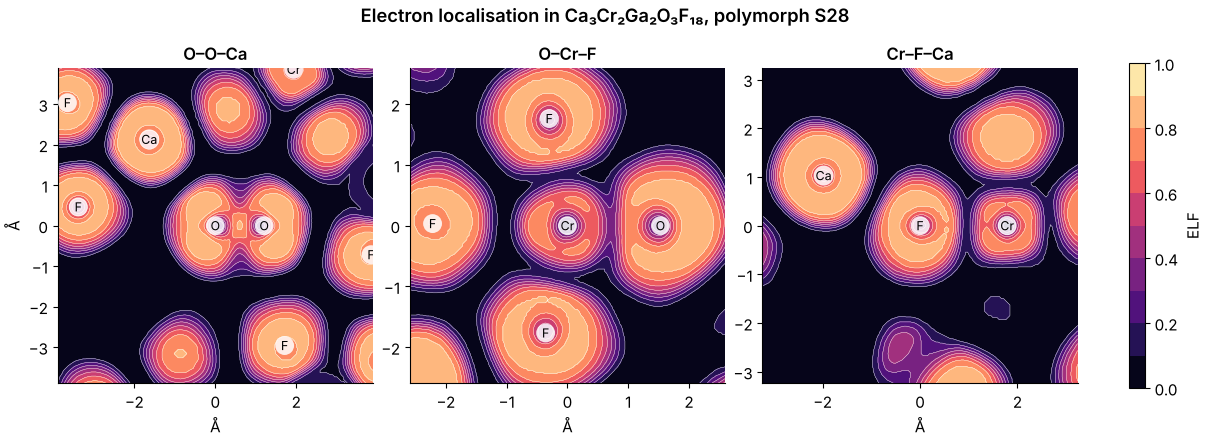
The electron localisation function of the valence electrons in planes through O–O–Ca, O–Cr–F and Cr–F–Ca. Atoms within 0.35 Å of a plane are labelled, and values inside their cores mean nothing. Any specks or ragged edges where the density is low are numerical noise.

VASP averages an electron's electrostatic energy in the smooth density over a small sphere round each nucleus. Between atoms of one element, a lower energy tends to bind the core electrons more tightly. It isn't a core level, which also feels exchange and correlation, and the true shape of the atom's own shells inside its sphere. So calculated core levels can split by more or less. These are VASP's values in eV, with the atoms in order of atomic number.

```
 average (electrostatic) potential at core
       1-125.0791       2-125.0882       3-123.8730       4-120.0944       5-119.5908
       6-120.4558       7-119.7010       8-119.2827       9-119.9469      10-119.9439
      11-119.6305      12-118.5529      13-119.7602      14-120.0954      15-120.1715
      16-118.8047      17-118.8650      18-118.9267      19-119.1759      20-120.7349
      21-119.9229      22 -99.3151      23 -99.8445      24 -99.7783      25-101.6635
      26-104.6043      27-118.5876      28-117.6969
```

| Site | Energy at the core (eV) | Below the element's mean (eV) | Madelung potential of the Bader charges (V) | Of the nominal charges (V) |
| --- | --- | --- | --- | --- |
| Ca1 | -99.315 | -0.33 | -16.50 | -21.07 |
| Ca2 | -99.844 | +0.20 | -15.77 | -20.72 |
| Ca3 | -99.778 | +0.13 | -15.98 | -18.92 |
| Cr1 | -101.663 | -1.47 | -21.98 | -44.30 |
| Cr2 | -104.604 | +1.47 | -23.67 | -55.04 |
| Ga1 | -118.588 | +0.45 | -22.01 | -30.35 |
| Ga2 | -117.697 | -0.45 | -23.56 | -30.94 |
| O1 | -125.079 | +0.40 | -0.39 | -6.85 |
| O2 | -125.088 | +0.41 | -2.76 | -7.78 |
| O3 | -123.873 | -0.81 | +8.28 | +27.69 |
| F1 | -120.094 | +0.45 | +9.04 | +19.18 |
| F2 | -119.591 | -0.06 | +9.75 | +13.79 |
| F3 | -120.456 | +0.81 | +10.19 | +19.17 |
| F4 | -119.701 | +0.05 | +9.65 | +22.12 |
| F5 | -119.283 | -0.36 | +9.67 | +9.35 |
| F6 | -119.947 | +0.30 | +10.32 | +22.20 |
| F7 | -119.944 | +0.30 | +10.02 | +11.13 |
| F8 | -119.630 | -0.02 | +10.18 | +22.20 |
| F9 | -118.553 | -1.09 | +9.38 | +12.25 |
| F10 | -119.760 | +0.11 | +10.45 | +29.22 |
| F11 | -120.095 | +0.45 | +8.84 | +16.01 |
| F12 | -120.171 | +0.52 | +8.78 | +18.41 |
| F13 | -118.805 | -0.84 | +8.44 | +8.82 |
| F14 | -118.865 | -0.78 | +8.97 | +10.69 |
| F15 | -118.927 | -0.72 | +8.65 | +11.12 |
| F16 | -119.176 | -0.47 | +9.00 | +18.67 |
| F17 | -120.735 | +1.09 | +10.66 | +18.82 |
| F18 | -119.923 | +0.28 | +10.17 | +9.95 |

The Madelung potentials are Ewald sums over point charges at the other nuclei. A higher one binds electrons more tightly, but it leaves out the atom's own charge and the shapes of its neighbours, so it need not follow small shifts. Their energy, E = ½ Σ qV, is -7.43 eV per atom with the Bader charges and -21.80 with the nominal ones.

## Thermal expansion and heat capacity of polymorph S28

The phonons here are calculated in the learned interatomic potential that was used for the structure search.

A harmonic crystal doesn't expand. A real one does because its frequencies change with strain, so that straining it can lower the phonons' free energy at the cost of some elastic energy. Two routes are taken. The first expands to first order about the static structure, which gives every direction. The second finds the least of the free energy over several volumes, which also gives the bulk modulus against temperature, but it keeps the static shape of the cell at each volume. Neither includes the change of frequency that the phonons' own amplitudes bring.

### Polymorph S28

The structure (P1, 28 atoms) was taken from DFT and relaxed again in the learned potential, since phonons need a structure at rest in the forces that are used. Its volume went from 12.825 to 13.056 Å³ per atom, a change of 1.8%, and the furthest that an atom moved within the cell was 0.129 Å. The conventional cell is then a = 7.256, b = 7.519 and c = 7.619 Å, with α = 99.4°, β = 105.2° and γ = 108.8°.

The force constants come from moving each of the 28 atoms of the primitive cell by ±0.02 Å along three axes, in a supercell of 3164 atoms whose shortest repeat is 36.9 Å. On a mesh of 8×8×8 wave vectors, which avoids Γ, the frequencies reach 48.21 THz and average 9.34 THz. The lowest is 0.33 THz, so none is imaginary.

The mesh's modes are spread as follows, per atom of the crystal. Each mode is divided among the elements by their shares of its kinetic energy.

| Frequency (THz) | All | O | F | Ca | Cr | Ga |
| --- | --- | --- | --- | --- | --- | --- |
| 0.00 to 1.61 | 0.0568 | 0.0069 | 0.0262 | 0.0081 | 0.0073 | 0.0082 |
| 1.61 to 3.21 | 0.3793 | 0.1337 | 0.1584 | 0.0277 | 0.0239 | 0.0356 |
| 3.21 to 4.82 | 0.3834 | 0.0548 | 0.2282 | 0.0457 | 0.0205 | 0.0342 |
| 4.82 to 6.43 | 0.3888 | 0.0194 | 0.2532 | 0.0697 | 0.0199 | 0.0266 |
| 6.43 to 8.04 | 0.3373 | 0.0155 | 0.2269 | 0.0591 | 0.0140 | 0.0218 |
| 8.04 to 9.64 | 0.3488 | 0.0103 | 0.2486 | 0.0529 | 0.0129 | 0.0240 |
| 9.64 to 11.25 | 0.2906 | 0.0095 | 0.2029 | 0.0357 | 0.0228 | 0.0198 |
| 11.25 to 12.86 | 0.1722 | 0.0074 | 0.1224 | 0.0179 | 0.0153 | 0.0091 |
| 12.86 to 14.46 | 0.0711 | 0.0001 | 0.0624 | 0.0009 | 0.0060 | 0.0018 |
| 14.46 to 16.07 | 0.1253 | 0.0003 | 0.0990 | 0.0011 | 0.0184 | 0.0065 |
| 16.07 to 17.68 | 0.1246 | 0.0001 | 0.0979 | 0.0006 | 0.0137 | 0.0124 |
| 17.68 to 19.28 | 0.1127 | 0.0001 | 0.0958 | 0.0012 | 0.0094 | 0.0062 |
| 19.28 to 20.89 | 0.1191 | 0.0006 | 0.0943 | 0.0007 | 0.0159 | 0.0076 |
| 20.89 to 22.50 | 0.0186 | 0.0000 | 0.0121 | 0.0001 | 0.0056 | 0.0006 |
| 30.53 to 32.14 | 0.0357 | 0.0269 | 0.0001 | 0.0000 | 0.0087 | 0.0000 |
| 46.60 to 48.21 | 0.0357 | 0.0357 | 0.0000 | 0.0000 | 0.0000 | 0.0000 |

#### Heat capacity and entropy

With x = hν/kT, a mode adds k·x²eˣ/(eˣ − 1)² to the heat capacity, k[x/(eˣ − 1) − ln(1 − e⁻ˣ)] to the entropy, and hν/2 + kT ln(1 − e⁻ˣ) to the free energy. These are averaged over the mesh, and given per atom. The mean square frequency is 137.31 THz², which corresponds to a Debye temperature of (h/k)·√(5⟨ν²⟩/3) = 726 K.

| T (K) | Free energy (meV) | Energy (meV) | Entropy (k) | Cv (k) | Cv (J/(g K)) |
| --- | --- | --- | --- | --- | --- |
| 0 | 57.96 | 57.96 | 0.0000 | 0.0000 | 0.0000 |
| 30 | 57.91 | 58.10 | 0.0722 | 0.1894 | 0.0585 |
| 40 | 57.82 | 58.32 | 0.1464 | 0.3352 | 0.1036 |
| 50 | 57.65 | 58.68 | 0.2377 | 0.4895 | 0.1512 |
| 75 | 56.86 | 60.15 | 0.5087 | 0.8680 | 0.2681 |
| 100 | 55.44 | 62.39 | 0.8055 | 1.2030 | 0.3716 |
| 125 | 53.39 | 65.29 | 1.1051 | 1.4834 | 0.4582 |
| 150 | 50.69 | 68.74 | 1.3966 | 1.7138 | 0.5294 |
| 200 | 43.48 | 76.91 | 1.9398 | 2.0562 | 0.6352 |
| 250 | 34.06 | 86.30 | 2.4251 | 2.2868 | 0.7064 |
| 300 | 22.66 | 96.52 | 2.8569 | 2.4455 | 0.7554 |
| 350 | 9.50 | 107.31 | 3.2428 | 2.5581 | 0.7902 |
| 400 | −5.23 | 118.52 | 3.5900 | 2.6402 | 0.8156 |
| 450 | −21.39 | 130.03 | 3.9047 | 2.7018 | 0.8346 |
| 500 | −38.84 | 141.78 | 4.1919 | 2.7490 | 0.8492 |
| 600 | −77.21 | 165.78 | 4.6995 | 2.8156 | 0.8698 |
| 700 | −119.63 | 190.24 | 5.1370 | 2.8592 | 0.8832 |
| 800 | −165.59 | 215.01 | 5.5209 | 2.8892 | 0.8925 |
| 900 | −214.66 | 240.01 | 5.8625 | 2.9107 | 0.8991 |
| 1000 | −266.53 | 265.16 | 6.1700 | 2.9265 | 0.9040 |

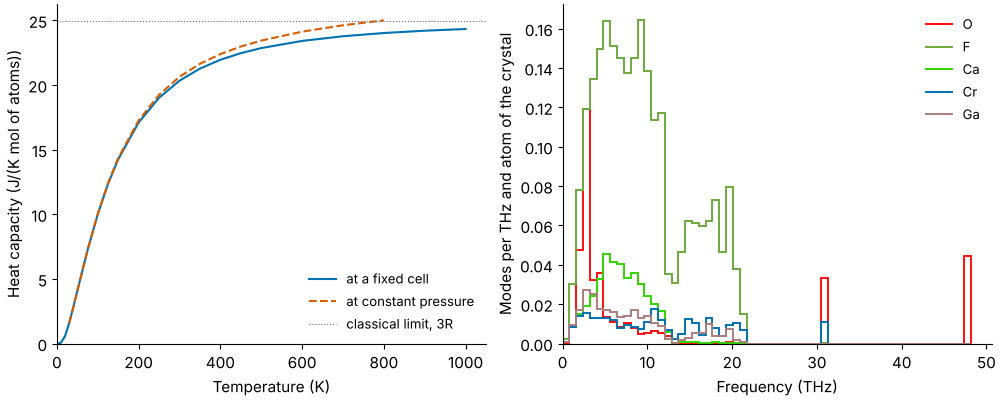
The lattice's heat capacity in S28 (left), and the density of the phonons from which it comes, divided among the elements by their shares of each mode's kinetic energy (right). The curve at constant pressure ends before the strain from warming passes 1.7% in the mean or 3% in one direction.

#### Stiffness

The cell was strained by ±0.6% in each of the six Voigt directions, with shears as engineering strains, and its atoms were relaxed each time. x, y and z are the Cartesian axes in which the conventional cell's unit vectors are a = (1.000, 0.000, 0.000), b = (−0.322, 0.947, 0.000), c = (−0.262, −0.261, 0.929). Stresses are in GPa, and positive in tension.

| Strain | xx | yy | zz | yz | xz | xy | Energy (meV/atom) | Largest shift (Å) |
| --- | --- | --- | --- | --- | --- | --- | --- | --- |
| +xx | 0.465 | 0.157 | 0.114 | −0.003 | −0.016 | 0.011 | 0.117 | 0.020 |
| −xx | −0.483 | −0.165 | −0.122 | 0.003 | 0.011 | −0.011 | 0.120 | 0.019 |
| +yy | 0.157 | 0.554 | 0.114 | 0.030 | 0.010 | −0.090 | 0.136 | 0.020 |
| −yy | −0.164 | −0.567 | −0.121 | −0.034 | −0.011 | 0.096 | 0.138 | 0.020 |
| +zz | 0.112 | 0.112 | 0.348 | 0.025 | −0.034 | 0.032 | 0.088 | 0.025 |
| −zz | −0.123 | −0.123 | −0.365 | −0.027 | 0.037 | −0.035 | 0.091 | 0.025 |
| +yz | −0.003 | 0.032 | 0.026 | 0.121 | 0.001 | 0.022 | 0.030 | 0.015 |
| −yz | 0.003 | −0.032 | −0.026 | −0.122 | −0.002 | −0.022 | 0.032 | 0.014 |
| +xz | −0.014 | 0.010 | −0.036 | 0.001 | 0.109 | −0.019 | 0.027 | 0.018 |
| −xz | 0.012 | −0.011 | 0.035 | −0.002 | −0.112 | 0.019 | 0.027 | 0.017 |
| +xy | 0.011 | −0.095 | 0.033 | 0.022 | −0.020 | 0.181 | 0.047 | 0.016 |
| −xy | −0.012 | 0.092 | −0.034 | −0.022 | 0.018 | −0.180 | 0.046 | 0.016 |

Each column of the stiffness is the difference between two such stresses over 0.012. So C₁₁ = (0.465 − (−0.483))/0.012 = 79.0 GPa. Making the matrix symmetric and giving it the relaxed structure's symmetry changes no entry by more than 0.1 GPa.

| C (GPa) | xx | yy | zz | yz | xz | xy |
| --- | --- | --- | --- | --- | --- | --- |
| xx | 79.0 | 26.8 | 19.6 | −0.5 | −2.2 | 1.9 |
| yy | 26.8 | 93.4 | 19.6 | 5.3 | 1.7 | −15.5 |
| zz | 19.6 | 19.6 | 59.4 | 4.3 | −5.9 | 5.6 |
| yz | −0.5 | 5.3 | 4.3 | 20.2 | 0.3 | 3.7 |
| xz | −2.2 | 1.7 | −5.9 | 0.3 | 18.4 | −3.2 |
| xy | 1.9 | −15.5 | 5.6 | 3.7 | −3.2 | 30.1 |

Its least eigenvalue is 15.9 GPa, so it resists every strain. Its inverse is the compliance S, and one over the sum of S's upper left nine entries is the static bulk modulus under even pressure, 37.5 GPa.

#### Grüneisen parameters

The force constants were calculated again in each of the twelve strained cells. A mode with eigenvector e and angular frequency ω then has γᵢ = −⟨e|∂D/∂εᵢ|e⟩/(2ω²) = −∂ln ω/∂εᵢ, where D is the dynamical matrix, and its volume parameter is the mean of γ along x, y and z. The optical modes at Γ are these. Modes within 0.005 THz share their mean. No separate long-range electric term is added to the phonons, so the splitting of longitudinal from transverse optical modes is missing at Γ and rough near it.

| Mode | THz | Mostly | γ xx | γ yy | γ zz | γ volume |
| --- | --- | --- | --- | --- | --- | --- |
| 4 | 1.67 | F 51% | −0.25 | 0.36 | 1.52 | 0.54 |
| 5 | 2.14 | O 53% | 0.53 | 2.77 | −0.61 | 0.90 |
| 6 | 2.46 | F 52% | −0.04 | 0.76 | −1.10 | −0.13 |
| 7 | 2.61 | F 38% | 1.15 | 1.58 | 1.56 | 1.43 |
| 8 | 2.80 | O 75% | −1.51 | −1.65 | 2.87 | −0.10 |
| 9 | 2.82 | F 46% | 0.77 | 1.21 | 1.46 | 1.15 |
| 10 | 2.98 | F 46% | 0.58 | 2.15 | 3.29 | 2.00 |
| 11 | 3.04 | O 79% | 2.22 | 2.83 | 2.89 | 2.65 |
| 12 | 3.11 | F 62% | 0.42 | 1.30 | 1.49 | 1.07 |
| 13 | 3.27 | F 70% | 2.12 | 2.63 | 0.61 | 1.79 |
| 14 | 3.43 | F 64% | 1.02 | 1.65 | 0.59 | 1.09 |
| 15 | 3.51 | F 37% | 0.68 | 1.70 | 1.44 | 1.27 |
| 16 | 3.55 | F 55% | 0.87 | 0.36 | 0.79 | 0.67 |
| 17 | 3.74 | F 47% | 0.89 | 1.43 | 1.18 | 1.17 |
| 18 | 4.14 | F 70% | 0.03 | 0.36 | 0.37 | 0.25 |
| 19 | 4.19 | F 70% | 1.17 | 1.91 | 1.26 | 1.44 |
| 20 | 4.24 | F 54% | 0.62 | 1.05 | 0.92 | 0.87 |
| 21 | 4.52 | F 53% | 1.03 | 1.65 | 1.08 | 1.25 |
| 22 | 4.59 | F 75% | 0.83 | 1.45 | 0.82 | 1.03 |
| 23 | 4.68 | F 51% | 1.32 | 2.02 | 2.22 | 1.85 |
| 24 | 5.01 | F 77% | 1.03 | 1.28 | 0.59 | 0.97 |
| 25 | 5.10 | F 59% | 1.10 | 1.15 | 0.30 | 0.85 |
| 26 | 5.18 | F 54% | 0.68 | 1.38 | 0.48 | 0.85 |
| 27 | 5.33 | F 56% | 1.47 | 0.61 | 0.38 | 0.82 |
| 28 | 5.43 | F 65% | 0.56 | 0.76 | 0.55 | 0.62 |
| 29 | 5.46 | F 67% | 1.01 | 0.70 | 0.77 | 0.83 |
| 30 | 5.80 | F 71% | 0.46 | 1.37 | 0.35 | 0.73 |
| 31 | 5.90 | F 63% | 1.00 | 1.19 | 0.59 | 0.93 |
| 32 | 6.10 | F 67% | 0.62 | 1.08 | −0.29 | 0.47 |
| 33 | 6.13 | F 61% | −0.04 | −0.17 | 0.27 | 0.02 |
| 34 | 6.27 | F 79% | 0.67 | 1.07 | 0.88 | 0.87 |
| 35 | 6.53 | F 75% | 0.55 | 0.70 | 0.59 | 0.61 |
| 36 | 6.65 | F 69% | 0.87 | 1.85 | 0.75 | 1.16 |
| 37 | 6.76 | F 70% | 0.64 | 2.10 | 0.60 | 1.12 |
| 38 | 6.83 | F 63% | 0.66 | 1.27 | 0.80 | 0.91 |
| 39 | 7.10 | F 75% | 0.77 | 0.63 | 0.78 | 0.73 |
| 40 | 7.36 | F 62% | 0.97 | 1.21 | 0.62 | 0.93 |
| 41 | 7.46 | F 81% | 0.96 | 0.34 | 0.38 | 0.56 |
| 42 | 7.58 | F 68% | 0.56 | 0.77 | 1.18 | 0.84 |
| 43 | 7.64 | F 72% | 0.67 | 1.87 | 0.23 | 0.92 |
| 44 | 7.83 | F 61% | 0.90 | 0.67 | 0.36 | 0.64 |
| 45 | 8.22 | F 65% | 0.64 | 1.08 | 0.46 | 0.73 |
| 46 | 8.35 | F 62% | 0.64 | 1.08 | 0.51 | 0.74 |
| 47 | 8.47 | F 69% | 0.45 | 0.36 | 0.73 | 0.51 |
| 48 | 8.68 | F 76% | 0.87 | 0.70 | 0.65 | 0.74 |
| 49 | 8.85 | F 73% | 0.34 | 0.43 | 0.50 | 0.42 |
| 50 | 9.01 | F 71% | 1.57 | 0.56 | 0.76 | 0.96 |
| 51 | 9.20 | F 85% | 0.67 | 0.66 | 0.40 | 0.58 |
| 52 | 9.33 | F 72% | 0.55 | 0.81 | 0.22 | 0.53 |
| 53 | 9.50 | F 82% | 0.61 | 0.90 | 0.54 | 0.68 |
| 54 | 9.78 | F 88% | 0.77 | 0.65 | 0.61 | 0.67 |
| 55 | 9.89 | F 78% | 0.21 | 0.70 | 0.53 | 0.48 |
| 56 | 10.07 | F 63% | 0.72 | 1.32 | 0.54 | 0.86 |
| 57 | 10.20 | F 59% | 1.03 | 0.54 | 0.40 | 0.66 |
| 58 | 10.48 | F 66% | 0.44 | 0.89 | 1.07 | 0.80 |
| 59 | 10.66 | F 61% | 0.76 | 0.85 | 0.83 | 0.81 |
| 60 | 11.07 | F 61% | 0.49 | 0.68 | 0.29 | 0.49 |
| 61 | 11.29 | F 82% | 0.88 | 1.39 | 0.36 | 0.88 |
| 62 | 11.34 | F 65% | −0.16 | 0.29 | 0.88 | 0.34 |
| 63 | 11.51 | F 66% | 0.79 | 0.61 | 0.14 | 0.51 |
| 64 | 11.66 | F 72% | 0.67 | 1.84 | 0.28 | 0.93 |
| 65 | 11.91 | F 73% | 0.46 | 0.37 | 0.31 | 0.38 |
| 66 | 12.28 | F 61% | 0.37 | 0.49 | 0.04 | 0.30 |
| 67 | 13.39 | F 93% | 0.86 | 1.38 | 0.46 | 0.90 |
| 68 | 14.51 | F 77% | 0.34 | 0.05 | 0.84 | 0.41 |
| 69 | 14.73 | F 89% | 0.54 | 0.41 | 0.54 | 0.50 |
| 70 | 15.32 | F 77% | 0.42 | 0.29 | 0.84 | 0.52 |
| 71 | 15.41 | F 75% | 0.79 | 1.58 | 0.28 | 0.88 |
| 72 | 15.94 | F 79% | 0.72 | 0.72 | 0.33 | 0.59 |
| 73 | 16.54 | F 91% | 0.67 | 0.11 | 0.38 | 0.39 |
| 74 | 16.86 | F 75% | −0.01 | 0.18 | 0.85 | 0.34 |
| 75 | 16.93 | F 68% | 1.66 | 0.02 | 0.39 | 0.69 |
| 76 | 17.93 | F 91% | 0.36 | 0.55 | 0.36 | 0.42 |
| 77 | 18.00 | F 84% | 0.52 | 0.50 | 0.19 | 0.40 |
| 78 | 18.52 | F 89% | 0.43 | 0.37 | 0.40 | 0.40 |
| 79 | 19.26 | F 79% | 0.12 | 0.72 | 0.33 | 0.39 |
| 80 | 19.61 | F 75% | 0.40 | 0.33 | −0.03 | 0.23 |
| 81 | 19.90 | F 90% | 0.20 | 0.36 | 0.38 | 0.31 |
| 82 | 20.48 | F 70% | 0.90 | 0.39 | 0.28 | 0.52 |
| 83 | 31.24 | O 76% | 0.40 | 0.33 | 0.10 | 0.28 |
| 84 | 48.19 | O 100% | 0.04 | 0.06 | 0.01 | 0.04 |

Over the whole mesh, with the branches numbered by frequency at each wave vector:

| Branch | Range (THz) | Mean γ | Its standard deviation | Heat capacity at 300 K (k) | Mostly |
| --- | --- | --- | --- | --- | --- |
| 1 | 0.33 to 1.60 | 0.19 | 0.73 | 0.997 | F 46% |
| 2 | 0.36 to 1.84 | 0.76 | 0.49 | 0.995 | F 47% |
| 3 | 0.59 to 2.17 | 0.75 | 0.60 | 0.993 | F 50% |
| 4 | 1.68 to 2.30 | 0.70 | 0.40 | 0.991 | F 48% |
| 5 | 2.05 to 2.52 | 0.73 | 0.34 | 0.989 | F 42% |
| 6 | 2.27 to 2.60 | 0.88 | 0.38 | 0.988 | O 44% |
| 7 | 2.39 to 2.72 | 1.13 | 0.39 | 0.986 | F 39% |
| 8 | 2.55 to 2.80 | 1.27 | 0.55 | 0.985 | O 47% |
| 9 | 2.71 to 2.91 | 1.05 | 0.44 | 0.983 | O 42% |
| 10 | 2.82 to 3.04 | 1.10 | 0.40 | 0.982 | F 42% |
| 11 | 2.93 to 3.11 | 1.30 | 0.37 | 0.981 | O 41% |
| 12 | 3.04 to 3.24 | 1.25 | 0.32 | 0.979 | F 44% |
| 13 | 3.12 to 3.39 | 1.01 | 0.25 | 0.978 | F 52% |
| 14 | 3.25 to 3.56 | 1.00 | 0.21 | 0.976 | F 58% |
| 15 | 3.45 to 3.74 | 0.98 | 0.24 | 0.973 | F 59% |
| 16 | 3.58 to 3.91 | 0.98 | 0.25 | 0.971 | F 61% |
| 17 | 3.72 to 4.10 | 1.05 | 0.25 | 0.968 | F 60% |
| 18 | 3.85 to 4.16 | 1.09 | 0.25 | 0.966 | F 63% |
| 19 | 4.08 to 4.28 | 1.25 | 0.31 | 0.963 | F 61% |
| 20 | 4.24 to 4.45 | 1.35 | 0.28 | 0.961 | F 57% |
| 21 | 4.38 to 4.58 | 1.28 | 0.33 | 0.958 | F 57% |
| 22 | 4.44 to 4.70 | 1.11 | 0.32 | 0.956 | F 60% |
| 23 | 4.56 to 4.88 | 1.08 | 0.24 | 0.953 | F 65% |
| 24 | 4.74 to 5.07 | 0.86 | 0.25 | 0.950 | F 65% |
| 25 | 4.95 to 5.22 | 0.82 | 0.16 | 0.947 | F 64% |
| 26 | 5.07 to 5.36 | 0.84 | 0.20 | 0.944 | F 64% |
| 27 | 5.19 to 5.48 | 0.83 | 0.19 | 0.941 | F 67% |
| 28 | 5.32 to 5.61 | 0.80 | 0.19 | 0.938 | F 66% |
| 29 | 5.47 to 5.76 | 0.72 | 0.18 | 0.935 | F 64% |
| 30 | 5.70 to 5.91 | 0.74 | 0.14 | 0.931 | F 69% |
| 31 | 5.83 to 6.04 | 0.77 | 0.14 | 0.928 | F 65% |
| 32 | 5.95 to 6.23 | 0.77 | 0.15 | 0.925 | F 63% |
| 33 | 6.10 to 6.38 | 0.75 | 0.18 | 0.921 | F 64% |
| 34 | 6.26 to 6.50 | 0.84 | 0.18 | 0.917 | F 65% |
| 35 | 6.41 to 6.64 | 0.91 | 0.17 | 0.914 | F 64% |
| 36 | 6.54 to 6.82 | 0.90 | 0.14 | 0.910 | F 68% |
| 37 | 6.75 to 7.02 | 0.86 | 0.19 | 0.905 | F 68% |
| 38 | 6.86 to 7.22 | 0.82 | 0.17 | 0.901 | F 69% |
| 39 | 7.04 to 7.33 | 0.74 | 0.14 | 0.896 | F 69% |
| 40 | 7.22 to 7.53 | 0.77 | 0.16 | 0.892 | F 68% |
| 41 | 7.46 to 7.68 | 0.73 | 0.14 | 0.886 | F 66% |
| 42 | 7.58 to 7.91 | 0.70 | 0.13 | 0.881 | F 67% |
| 43 | 7.69 to 8.07 | 0.67 | 0.11 | 0.877 | F 68% |
| 44 | 7.89 to 8.18 | 0.63 | 0.11 | 0.872 | F 67% |
| 45 | 8.09 to 8.33 | 0.67 | 0.13 | 0.868 | F 68% |
| 46 | 8.18 to 8.53 | 0.70 | 0.16 | 0.864 | F 67% |
| 47 | 8.40 to 8.68 | 0.75 | 0.16 | 0.858 | F 68% |
| 48 | 8.53 to 8.86 | 0.72 | 0.17 | 0.853 | F 69% |
| 49 | 8.73 to 9.02 | 0.63 | 0.14 | 0.847 | F 71% |
| 50 | 8.97 to 9.20 | 0.58 | 0.12 | 0.841 | F 74% |
| 51 | 9.15 to 9.39 | 0.62 | 0.09 | 0.836 | F 72% |
| 52 | 9.30 to 9.52 | 0.59 | 0.11 | 0.831 | F 77% |
| 53 | 9.39 to 9.69 | 0.64 | 0.14 | 0.826 | F 79% |
| 54 | 9.61 to 9.87 | 0.61 | 0.10 | 0.821 | F 79% |
| 55 | 9.78 to 9.97 | 0.60 | 0.08 | 0.816 | F 74% |
| 56 | 9.91 to 10.17 | 0.61 | 0.12 | 0.811 | F 71% |
| 57 | 10.05 to 10.41 | 0.71 | 0.10 | 0.805 | F 66% |
| 58 | 10.21 to 10.66 | 0.74 | 0.08 | 0.796 | F 66% |
| 59 | 10.60 to 10.91 | 0.68 | 0.08 | 0.787 | F 67% |
| 60 | 10.84 to 11.17 | 0.52 | 0.12 | 0.777 | F 62% |
| 61 | 11.04 to 11.30 | 0.72 | 0.14 | 0.773 | F 75% |
| 62 | 11.15 to 11.41 | 0.56 | 0.09 | 0.767 | F 72% |
| 63 | 11.42 to 11.74 | 0.59 | 0.14 | 0.758 | F 72% |
| 64 | 11.62 to 11.98 | 0.67 | 0.12 | 0.750 | F 73% |
| 65 | 11.86 to 12.14 | 0.53 | 0.09 | 0.742 | F 74% |
| 66 | 12.19 to 12.43 | 0.33 | 0.04 | 0.732 | F 63% |
| 67 | 13.35 to 13.84 | 0.91 | 0.02 | 0.686 | F 89% |
| 68 | 14.11 to 14.52 | 0.60 | 0.08 | 0.657 | F 86% |
| 69 | 14.39 to 14.82 | 0.52 | 0.07 | 0.646 | F 84% |
| 70 | 14.85 to 15.39 | 0.59 | 0.15 | 0.629 | F 74% |
| 71 | 15.43 to 15.92 | 0.65 | 0.07 | 0.608 | F 80% |
| 72 | 15.86 to 16.21 | 0.59 | 0.05 | 0.594 | F 82% |
| 73 | 16.50 to 16.81 | 0.44 | 0.03 | 0.572 | F 87% |
| 74 | 16.85 to 17.26 | 0.41 | 0.09 | 0.558 | F 74% |
| 75 | 16.97 to 17.69 | 0.52 | 0.08 | 0.545 | F 71% |
| 76 | 17.88 to 18.22 | 0.42 | 0.05 | 0.520 | F 86% |
| 77 | 18.01 to 18.57 | 0.44 | 0.05 | 0.511 | F 85% |
| 78 | 18.51 to 18.76 | 0.43 | 0.02 | 0.501 | F 86% |
| 79 | 19.21 to 19.63 | 0.35 | 0.03 | 0.473 | F 76% |
| 80 | 19.54 to 19.91 | 0.29 | 0.02 | 0.464 | F 85% |
| 81 | 19.91 to 20.52 | 0.33 | 0.03 | 0.448 | F 83% |
| 82 | 20.49 to 21.39 | 0.47 | 0.02 | 0.424 | F 66% |
| 83 | 31.22 to 31.31 | 0.28 | 0.00 | 0.171 | O 75% |
| 84 | 48.19 to 48.21 | 0.04 | 0.00 | 0.027 | O 100% |

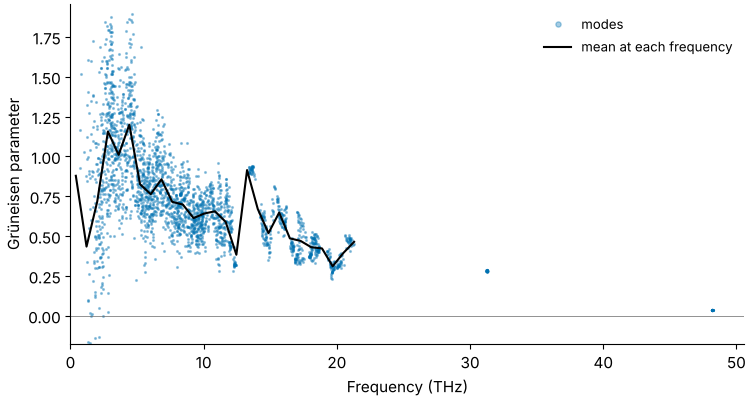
The volume Grüneisen parameters of 2,500 modes of S28 picked at random from the mesh, of which 17 lie outside the plot. A positive one softens as the crystal swells. Modes with a negative one hold 0.9% of the heat capacity at 300 K.

#### Expansion to first order

Warming at a fixed cell builds up a thermal pressure, positive in compression, whose slope with temperature is Σ c·γᵢ/V over the modes, where c is a mode's heat capacity. Letting the cell yield turns that into α = S·Σ c·γ/V. At 300 K, Cv = 2.4455 k per atom and V = 13.056 Å³ per atom, so Cv/V = 2.5861 MPa/K.

| Direction | γ, weighted by heat capacity | Thermal pressure's slope (MPa/K) | α (10⁻⁶/K) |
| --- | --- | --- | --- |
| xx | 0.683 | 1.768 | 12.39 |
| yy | 0.969 | 2.506 | 15.30 |
| zz | 0.695 | 1.798 | 24.02 |
| yz | 0.175 | 0.452 | 14.69 |
| xz | 0.179 | 0.463 | 31.11 |
| xy | −0.155 | −0.401 | −9.20 |

The first three add up to a volume coefficient of 51.7×10⁻⁶/K, and the shears are engineering strains. The tensor's principal values are −2.1, 18.4, 35.5×10⁻⁶/K. Zero-point motion alone swells the static cell by 1.05% in volume. The heat capacity at constant pressure adds T·V·α·C·α, which is 0.0364 k per atom at 300 K.

| T (K) | γ = αBV/Cv | α along a (10⁻⁶/K) | along b | along c | α volume | Volume over the static one (%) | Cp (J/(K mol of atoms)) |
| --- | --- | --- | --- | --- | --- | --- | --- |
| 30 | 0.816 | 1.17 | 1.50 | −1.15 | 4.35 | 1.052 | 1.576 |
| 40 | 0.880 | 1.92 | 2.79 | −0.92 | 8.32 | 1.058 | 2.790 |
| 50 | 0.901 | 2.71 | 4.14 | −0.28 | 12.44 | 1.068 | 4.076 |
| 75 | 0.889 | 4.63 | 7.32 | 1.87 | 21.75 | 1.112 | 7.237 |
| 100 | 0.859 | 6.29 | 9.91 | 3.90 | 29.13 | 1.175 | 10.043 |
| 125 | 0.833 | 7.66 | 11.93 | 5.57 | 34.82 | 1.256 | 12.401 |
| 150 | 0.812 | 8.79 | 13.48 | 6.91 | 39.22 | 1.349 | 14.346 |
| 200 | 0.782 | 10.47 | 15.61 | 8.82 | 45.33 | 1.561 | 17.258 |
| 250 | 0.763 | 11.61 | 16.94 | 10.04 | 49.19 | 1.798 | 19.245 |
| 300 | 0.750 | 12.39 | 17.81 | 10.85 | 51.72 | 2.051 | 20.636 |
| 350 | 0.741 | 12.95 | 18.40 | 11.40 | 53.45 | 2.314 | 21.642 |
| 400 | 0.735 | 13.35 | 18.81 | 11.79 | 54.67 | 2.584 | 22.394 |
| 450 | 0.730 | 13.65 | 19.12 | 12.08 | 55.56 | 2.860 | 22.975 |
| 500 | 0.726 | 13.87 | 19.34 | 12.29 | 56.22 | 3.140 | 23.437 |
| 600 | 0.720 | 14.19 | 19.65 | 12.57 | 57.13 | 3.707 | 24.126 |
| 700 | 0.716 | 14.39 | 19.85 | 12.76 | 57.70 | 4.281 | 24.622 |
| 800 | 0.713 | 14.52 | 19.98 | 12.88 | 58.08 | 4.860 | 25.003 |

Under 30 K the mesh is too coarse for the few modes that count. By 900 K the strain from warming has passed 1.7% in the mean or 3% in one direction, and a theory of first order gives no value.

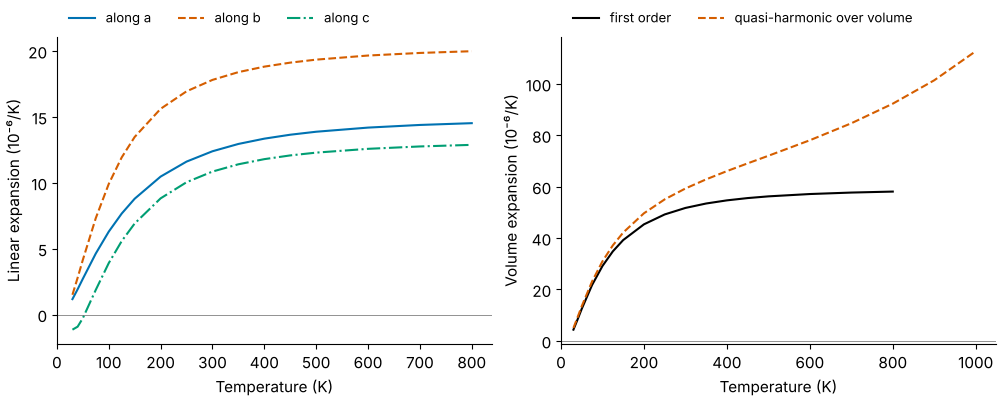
The coefficients of thermal expansion of S28, along the conventional cell's axes to first order (left) and of its volume (right). The first-order curves end before the strain from warming passes 1.7% in the mean or 3% in one direction. The quasi-harmonic curve ends where its least free energy leaves the volumes in the fit, or at 1,000 K.

#### The quasi-harmonic approximation over volume

At each of these volumes the cell's shape and the atoms were relaxed in the static potential, and the phonons were calculated again. Energies are in meV per atom, the static one being measured from the static minimum.

| Change (%) | Volume (Å³/atom) | Static energy | Static pressure (GPa) | Lowest mode (THz) | Mean (THz) | Phonons' free energy at 0 K | 300 K | 600 K | 900 K | In the fit |
| --- | --- | --- | --- | --- | --- | --- | --- | --- | --- | --- |
| −3.5 | 12.599 | 2.05 | 1.498 | 0.34 | 9.531 | 59.12 | 24.76 | −73.46 | −209.18 | yes |
| −2.0 | 12.795 | 0.64 | 0.809 | 0.35 | 9.450 | 58.63 | 23.93 | −74.91 | −211.29 | yes |
| −1.0 | 12.925 | 0.16 | 0.390 | 0.34 | 9.396 | 58.29 | 23.29 | −76.06 | −212.98 | yes |
| 0.0 | 13.056 | 0.00 | 0.000 | 0.34 | 9.343 | 57.96 | 22.66 | −77.21 | −214.66 | yes |
| 1.0 | 13.187 | 0.15 | −0.361 | 0.33 | 9.293 | 57.65 | 22.04 | −78.32 | −216.30 | yes |
| 2.0 | 13.317 | 0.58 | −0.696 | 0.32 | 9.243 | 57.34 | 21.40 | −79.50 | −218.03 | yes |
| 3.5 | 13.513 | 1.71 | −1.149 | 0.32 | 9.173 | 56.91 | 20.51 | −81.12 | −220.41 | yes |
| 5.0 | 13.709 | 3.37 | −1.558 | 0.31 | 9.108 | 56.50 | 19.65 | −82.68 | −222.72 | yes |
| 7.0 | 13.970 | 6.31 | −2.037 | 0.30 | 9.022 | 55.97 | 18.41 | −84.98 | −226.11 | yes |
| 9.5 | 14.296 | 11.00 | −2.545 | 0.27 | 8.921 | 55.34 | 16.84 | −87.91 | −230.45 | yes |

The static energy is fitted by a third-order Birch–Murnaghan curve, which gives the calculated pressures within 0.01 GPa, and the phonons' free energy by a parabola, which misses it at 300 K by at most 0.055 meV per atom. Their sum F is least at the equilibrium volume. There B = V·∂²F/∂V², α = (∂s/∂V)/B with s the entropy, and Cp = Cv + T·V·B·α².

| T (K) | Volume (Å³/atom) | B (GPa) | α volume (10⁻⁶/K) | The same to first order | Cp (J/(K mol of atoms)) |
| --- | --- | --- | --- | --- | --- |
| 0 | 13.1935 | 36.1 | 0.0 | 0.0 | 0.000 |
| 50 | 13.1965 | 35.9 | 13.5 | 12.4 | 4.137 |
| 75 | 13.2024 | 35.6 | 23.1 | 21.7 | 7.310 |
| 100 | 13.2118 | 35.3 | 30.9 | 29.1 | 10.117 |
| 125 | 13.2228 | 35.0 | 37.2 | 34.8 | 12.472 |
| 150 | 13.2359 | 34.7 | 42.1 | 39.2 | 14.414 |
| 200 | 13.2665 | 34.0 | 49.6 | 45.3 | 17.316 |
| 250 | 13.3013 | 33.2 | 55.0 | 49.2 | 19.296 |
| 300 | 13.3395 | 32.5 | 59.3 | 51.7 | 20.683 |
| 350 | 13.3802 | 31.7 | 62.8 | 53.4 | 21.691 |
| 400 | 13.4235 | 30.9 | 66.0 | 54.7 | 22.452 |
| 450 | 13.4689 | 30.1 | 69.1 | 55.6 | 23.047 |
| 500 | 13.5164 | 29.3 | 72.0 | 56.2 | 23.530 |
| 600 | 13.6183 | 27.6 | 78.1 | 57.1 | 24.285 |
| 700 | 13.7294 | 25.8 | 84.7 | 57.7 | 24.887 |
| 800 | 13.8516 | 24.0 | 92.3 | 58.1 | 25.424 |
| 900 | 13.9861 | 22.1 | 101.4 | none | 25.956 |
| 1000 | 14.1364 | 20.1 | 112.7 | none | 26.536 |

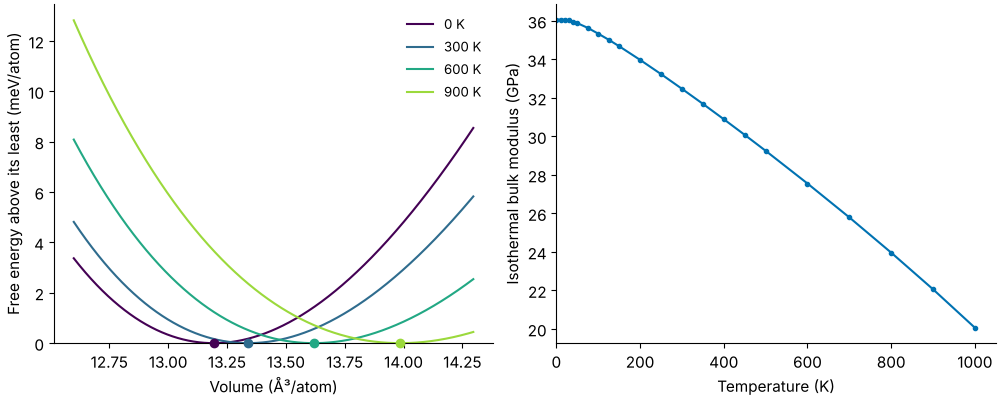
The fitted quasi-harmonic free energy of S28 against volume, each curve measured from its own lowest value, with a dot on each minimum that lies inside the range (left). The bulk modulus is the curvature at the minimum (right).

#### Error bars

The first-order calculation was repeated with a supercell of 1232 atoms, a mesh of 6×6×6 and strains of ±1.0%. Its lowest mode is 0.35 THz. At 300 K the two runs give the following.

| Run | α along a (10⁻⁶/K) | along b | along c | α volume | γ = αBV/Cv | Static B (GPa) | Cp (J/(K mol of atoms)) | Entropy (J/(K mol of atoms)) |
| --- | --- | --- | --- | --- | --- | --- | --- | --- |
| Main | 12.39 | 17.81 | 10.85 | 51.72 | 0.75 | 37.52 | 20.64 | 23.75 |
| Repeated | 10.58 | 18.12 | 13.33 | 51.48 | 0.75 | 37.56 | 20.62 | 23.76 |

The fit over volume was repeated without an outer volume.

| Fit | B (GPa) | α volume (10⁻⁶/K) |
| --- | --- | --- |
| All volumes | 32.47 | 59.28 |
| Without the smallest | 32.60 | 59.67 |
| Without the largest | 32.66 | 58.74 |

| Value | Source | Arithmetic | Change |
| --- | --- | --- | --- |
| Volume expansion, first order (10⁻⁶/K) | supercell, mesh and strain | 51.48 − 51.72 | −0.24 |
| Volume expansion, first order (10⁻⁶/K) | the two theories | 59.28 − 51.72 | 7.56 |
| Volume expansion, quasi-harmonic over volume (10⁻⁶/K) | the two theories | 51.72 − 59.28 | −7.56 |
| Volume expansion, quasi-harmonic over volume (10⁻⁶/K) | the fit's range | 58.74 − 59.28 | −0.54 |
| Grüneisen parameter, αBV/Cv | supercell, mesh and strain | 0.75 − 0.75 | 0.00 |
| Grüneisen parameter, αBV/Cv | the two theories | 7.56 × 0.0145, which is BV/Cv in 10⁶ K | 0.11 |
| Cp (J/(K mol of atoms)) | supercell, mesh and strain | 20.62 − 20.64 | −0.02 |
| Cp (J/(K mol of atoms)) | the expansion's bar | 2 × 7.56/55.94 × 0.30, which is Cp − Cv; 55.94 is the sum of the principal expansions without their signs | 0.08 |
| Vibrational entropy (J/(K mol of atoms)) | supercell, mesh and strain | 23.76 − 23.75 | 0.01 |
| Static bulk modulus (GPa) | supercell, mesh and strain | 37.56 − 37.52 | 0.04 |
| Bulk modulus, quasi-harmonic over volume (GPa) | the fit's range | 32.66 − 32.47 | 0.19 |

A value's bar is the root of the sum of the squares of its changes, and at least one in the last place that is printed.

### The polymorph's values

| At 300 K | Value | Error bar | The bar covers |
| --- | --- | --- | --- |
| Volume expansion, first order (10⁻⁶/K) | 51.7 | ±7.6 | supercell, mesh and strain; the two theories |
| Volume expansion, quasi-harmonic over volume (10⁻⁶/K) | 59.3 | ±7.6 | the two theories; the fit's range |
| Grüneisen parameter, αBV/Cv | 0.75 | ±0.11 | supercell, mesh and strain; the two theories |
| Cp (J/(K mol of atoms)) | 20.64 | ±0.08 | supercell, mesh and strain; the expansion's bar |
| Vibrational entropy (J/(K mol of atoms)) | 23.75 | ±0.01 | supercell, mesh and strain |
| Static bulk modulus (GPa) | 37.5 | ±0.1 | supercell, mesh and strain |
| Bulk modulus, quasi-harmonic over volume (GPa) | 32.5 | ±0.2 | the fit's range |
| Cp (J/(g K)) | 0.767 | ±0.003 | supercell, mesh and strain; the expansion's bar |
| Debye temperature of the hot limit, from the mean square frequency (K) | 726 | not calculated | nothing |

The linear expansion of S28 at 300 K, to first order and in 10⁻⁶/K, is:

| Run | Along a | Along b | Along c | Least principal value | Middle | Greatest |
| --- | --- | --- | --- | --- | --- | --- |
| Main | 12.4 | 17.8 | 10.8 | −2.1 | 18.4 | 35.5 |
| Repeated with other settings | 10.6 | 18.1 | 13.3 | −0.8 | 18.4 | 33.9 |

As a test, six supercells were drawn from the harmonic phonons' own distribution of displacements, with zero-point motion. This is the rms force that the harmonic constants miss in them, as a share of the whole, at the first of 100, 300 and 600 K where it passes 40%. The test's supercell is smaller than the phonons', and has harmonic constants of its own. A large share need not shift an element's mean frequency much.

| T (K) | All atoms of S28 | O | F | Ca | Cr | Ga |
| --- | --- | --- | --- | --- | --- | --- |
| 100 | 53% | 77% | 18% | 21% | 18% | 21% |

No bar covers anharmonicity beyond the quasi-harmonic level or the functional's error. The potential has no spins, so magnetic order, its heat capacity and its coupling to the lattice are left out. In S28 53% of the rms force at 100 K isn't harmonic, so its values at that temperature and above are rough. No separate long-range electric term is added to the phonons, so the splitting of longitudinal from transverse optical modes is missing at Γ and rough near it. Values above room temperature assume that the phase survives.

## Thermal conductivity of the lattice of polymorph S28

The phonons here are calculated in the learned interatomic potential that was used for the structure search.

Phonons carry heat in two ways. Each mode travels as a particle until it is scattered, which gives κ = Σ c·v·v·τ/V from its heat capacity c, group velocity v and lifetime τ. Where branches lie closer together than their widths, heat also passes between them like a wave. That second part, the coherence, comes from the terms of the Green–Kubo formula that join two different branches at one wave vector, each weighted by a Lorentzian of their difference in frequency with the sum of their widths. It is negligible in simple crystals, but its share grows with temperature, and it can dominate in large or soft cells. Both need the modes' widths, and so the cubic part of the energy.

### Polymorph S28

The structure (28 atoms in the primitive cell) is at rest in the potential, and its harmonic constants come from a supercell of 3164 atoms.

#### How anharmonic it is

Six supercells were drawn at each temperature from the harmonic phonons' own distribution of displacements, with zero-point motion and without modes under 0.3 THz. The measure is the rms of the force that the harmonic constants miss, over the rms of the whole force. The test's supercell is smaller than the phonons', and has harmonic constants of its own. Perturbation theory is taken here to be rough where that passes 0.4.

| T (K) | All atoms | O | F | Ca | Cr | Ga |
| --- | --- | --- | --- | --- | --- | --- |
| 100 | 0.530 | 0.766 | 0.178 | 0.207 | 0.178 | 0.212 |
| 300 | 0.747 | 0.972 | 0.277 | 0.335 | 0.257 | 0.270 |
| 600 | 0.701 | 0.917 | 0.371 | 0.412 | 0.345 | 0.358 |

#### Third-order force constants

Each atom of the primitive cell was moved by ±0.03 Å along each axis, together with each atom within 4.99 Å of it, in a supercell of 140 atoms. That took 39,528 supercells. From the force F on a third atom, Φ = −[F(+,+) − F(+,−) − F(−,+) + F(−,−)]/(4h²), where h is the step. The constants were kept for the 20,842 ordered sets of three atoms, the first in the primitive cell, that all lie within that range of one another. They should not depend on the order of the three, and averaging over the orders changed them by 0.34%. They should also sum to zero over any one atom, since moving the whole crystal costs nothing. The cut-off breaks that rule slightly, and restoring it changed them by 0.52%.

#### Widths

A mode decays into two others, or merges with one, at a rate given by the golden rule, and its width is that rate over 2π. The sum runs over a mesh of 216 wave vectors, of which 112 are distinct, with tetrahedra for the conservation of energy. Natural isotopes add a width that doesn't depend on temperature. Widths here are full widths in THz, and a lifetime is τ = 1/(2π × width). These are the optical modes at Γ. The rule fails for a mode that is wider than its frequency, and overstates the isotopes' width in a flat branch. No separate long-range electric term is added to the phonons, so the splitting of longitudinal from transverse optical modes is missing at Γ and rough near it.

| Mode | THz | Width at 100 K | 300 K | 600 K | From isotopes | Lifetime at 300 K (ps) |
| --- | --- | --- | --- | --- | --- | --- |
| 4 | 1.67 | 0.0519 | 0.1900 | 0.3892 | 0.0000 | 0.837 |
| 5 | 2.14 | 0.0410 | 0.1535 | 0.3151 | 0.0001 | 1.04 |
| 6 | 2.46 | 0.0374 | 0.1457 | 0.3003 | 0.0001 | 1.09 |
| 7 | 2.61 | 0.0348 | 0.1384 | 0.2867 | 0.0002 | 1.15 |
| 8 | 2.80 | 0.0535 | 0.1871 | 0.3809 | 0.0007 | 0.848 |
| 9 | 2.82 | 0.0307 | 0.1220 | 0.2531 | 0.0002 | 1.30 |
| 10 | 2.98 | 0.0485 | 0.1809 | 0.3717 | 0.0001 | 0.879 |
| 11 | 3.04 | 0.0474 | 0.1698 | 0.3466 | 0.0005 | 0.935 |
| 12 | 3.11 | 0.0333 | 0.1323 | 0.2740 | 0.0002 | 1.20 |
| 13 | 3.27 | 0.0428 | 0.1674 | 0.3479 | 0.0002 | 0.949 |
| 14 | 3.43 | 0.0508 | 0.1907 | 0.3934 | 0.0001 | 0.834 |
| 15 | 3.51 | 0.0586 | 0.2071 | 0.4237 | 0.0002 | 0.768 |
| 16 | 3.55 | 0.0306 | 0.1302 | 0.2735 | 0.0002 | 1.22 |
| 17 | 3.74 | 0.0390 | 0.1464 | 0.3031 | 0.0001 | 1.09 |
| 18 | 4.14 | 0.0533 | 0.1897 | 0.3897 | 0.0001 | 0.839 |
| 19 | 4.19 | 0.0519 | 0.1922 | 0.3971 | 0.0003 | 0.827 |
| 20 | 4.24 | 0.0540 | 0.1918 | 0.3949 | 0.0002 | 0.829 |
| 21 | 4.52 | 0.0706 | 0.2462 | 0.5057 | 0.0007 | 0.645 |
| 22 | 4.59 | 0.0411 | 0.1645 | 0.3435 | 0.0004 | 0.965 |
| 23 | 4.68 | 0.1156 | 0.3684 | 0.7471 | 0.0001 | 0.432 |
| 24 | 5.01 | 0.0568 | 0.2006 | 0.4136 | 0.0002 | 0.793 |
| 25 | 5.10 | 0.0996 | 0.3217 | 0.6540 | 0.0006 | 0.494 |
| 26 | 5.18 | 0.0853 | 0.2791 | 0.5695 | 0.0006 | 0.569 |
| 27 | 5.33 | 0.0849 | 0.2721 | 0.5536 | 0.0008 | 0.583 |
| 28 | 5.43 | 0.0808 | 0.2676 | 0.5477 | 0.0005 | 0.594 |
| 29 | 5.46 | 0.1117 | 0.3541 | 0.7198 | 0.0010 | 0.448 |
| 30 | 5.80 | 0.0806 | 0.2576 | 0.5242 | 0.0007 | 0.616 |
| 31 | 5.90 | 0.0666 | 0.2422 | 0.5021 | 0.0010 | 0.655 |
| 32 | 6.10 | 0.0789 | 0.2545 | 0.5193 | 0.0008 | 0.623 |
| 33 | 6.13 | 0.0818 | 0.2563 | 0.5200 | 0.0003 | 0.620 |
| 34 | 6.27 | 0.0686 | 0.2289 | 0.4695 | 0.0002 | 0.694 |
| 35 | 6.53 | 0.0631 | 0.2048 | 0.4187 | 0.0006 | 0.775 |
| 36 | 6.65 | 0.0806 | 0.2700 | 0.5551 | 0.0006 | 0.588 |
| 37 | 6.76 | 0.1112 | 0.3708 | 0.7653 | 0.0004 | 0.429 |
| 38 | 6.83 | 0.0988 | 0.3179 | 0.6514 | 0.0014 | 0.498 |
| 39 | 7.10 | 0.0955 | 0.2985 | 0.6089 | 0.0004 | 0.532 |
| 40 | 7.36 | 0.1006 | 0.3160 | 0.6488 | 0.0019 | 0.501 |
| 41 | 7.46 | 0.1013 | 0.3086 | 0.6274 | 0.0001 | 0.516 |
| 42 | 7.58 | 0.0729 | 0.2418 | 0.5008 | 0.0010 | 0.656 |
| 43 | 7.64 | 0.0980 | 0.3173 | 0.6520 | 0.0002 | 0.501 |
| 44 | 7.83 | 0.1037 | 0.3133 | 0.6375 | 0.0005 | 0.507 |
| 45 | 8.22 | 0.0831 | 0.2494 | 0.5071 | 0.0021 | 0.633 |
| 46 | 8.35 | 0.0868 | 0.2654 | 0.5400 | 0.0012 | 0.597 |
| 47 | 8.47 | 0.0926 | 0.2762 | 0.5617 | 0.0007 | 0.575 |
| 48 | 8.68 | 0.0919 | 0.2762 | 0.5669 | 0.0009 | 0.574 |
| 49 | 8.85 | 0.0773 | 0.2319 | 0.4731 | 0.0005 | 0.685 |
| 50 | 9.01 | 0.1226 | 0.3531 | 0.7159 | 0.0003 | 0.450 |
| 51 | 9.20 | 0.0880 | 0.2489 | 0.5033 | 0.0004 | 0.638 |
| 52 | 9.33 | 0.1040 | 0.3045 | 0.6214 | 0.0011 | 0.521 |
| 53 | 9.50 | 0.0973 | 0.2701 | 0.5448 | 0.0006 | 0.588 |
| 54 | 9.78 | 0.0926 | 0.2450 | 0.4885 | 0.0003 | 0.649 |
| 55 | 9.89 | 0.1392 | 0.3615 | 0.7202 | 0.0010 | 0.439 |
| 56 | 10.07 | 0.1039 | 0.2767 | 0.5542 | 0.0016 | 0.572 |
| 57 | 10.20 | 0.1316 | 0.3643 | 0.7375 | 0.0023 | 0.434 |
| 58 | 10.48 | 0.1178 | 0.3100 | 0.6212 | 0.0053 | 0.505 |
| 59 | 10.66 | 0.1122 | 0.2809 | 0.5551 | 0.0056 | 0.555 |
| 60 | 11.07 | 0.1270 | 0.3282 | 0.6584 | 0.0022 | 0.482 |
| 61 | 11.29 | 0.1440 | 0.3848 | 0.7733 | 0.0003 | 0.413 |
| 62 | 11.34 | 0.1950 | 0.4777 | 0.9434 | 0.0044 | 0.330 |
| 63 | 11.51 | 0.1286 | 0.3244 | 0.6455 | 0.0050 | 0.483 |
| 64 | 11.66 | 0.1397 | 0.3555 | 0.7073 | 0.0011 | 0.446 |
| 65 | 11.91 | 0.1644 | 0.4125 | 0.8243 | 0.0006 | 0.385 |
| 66 | 12.28 | 0.1724 | 0.4096 | 0.8059 | 0.0072 | 0.382 |
| 67 | 13.39 | 0.1959 | 0.4879 | 0.9678 | 0.0001 | 0.326 |
| 68 | 14.51 | 0.1937 | 0.4147 | 0.7964 | 0.0012 | 0.383 |
| 69 | 14.73 | 0.1924 | 0.5077 | 1.0205 | 0.0003 | 0.313 |
| 70 | 15.32 | 0.1841 | 0.3778 | 0.7192 | 0.0020 | 0.419 |
| 71 | 15.41 | 0.2085 | 0.4373 | 0.8351 | 0.0000 | 0.364 |
| 72 | 15.94 | 0.2059 | 0.4204 | 0.7984 | 0.0025 | 0.376 |
| 73 | 16.54 | 0.2119 | 0.4180 | 0.7884 | 0.0011 | 0.380 |
| 74 | 16.86 | 0.1637 | 0.3094 | 0.5767 | 0.0057 | 0.505 |
| 75 | 16.93 | 0.1448 | 0.2846 | 0.5356 | 0.0019 | 0.556 |
| 76 | 17.93 | 0.2365 | 0.4294 | 0.7909 | 0.0005 | 0.370 |
| 77 | 18.00 | 0.1750 | 0.3313 | 0.6166 | 0.0029 | 0.476 |
| 78 | 18.52 | 0.2470 | 0.4448 | 0.8159 | 0.0003 | 0.358 |
| 79 | 19.26 | 0.1567 | 0.2741 | 0.4989 | 0.0056 | 0.569 |
| 80 | 19.61 | 0.1440 | 0.2502 | 0.4568 | 0.0134 | 0.604 |
| 81 | 19.90 | 0.1697 | 0.2985 | 0.5446 | 0.0000 | 0.533 |
| 82 | 20.48 | 0.1021 | 0.1839 | 0.3462 | 0.0002 | 0.865 |
| 83 | 31.24 | 0.0712 | 0.0885 | 0.1386 | the rule fails | none |
| 84 | 48.19 | 0.0000 | 0.0000 | 0.0000 | the rule fails | none |

Over the whole mesh at 300 K, with the branches numbered by frequency and the means weighted by heat capacity:

| Branch | Mean THz | Heat capacity (kJ/(m³ K)) | Mean speed (km/s) | Mean width (THz) | Particle conductivity (mW/(m K)) |
| --- | --- | --- | --- | --- | --- |
| 1 | 1.26 | 37.5 | 1.248 | 0.0846 | 107.1 |
| 2 | 1.51 | 37.4 | 1.400 | 0.0753 | 138.4 |
| 3 | 1.85 | 37.3 | 1.122 | 0.0952 | 96.0 |
| 4 | 2.06 | 37.4 | 0.740 | 0.1084 | 14.3 |
| 5 | 2.24 | 37.4 | 0.617 | 0.1341 | 8.4 |
| 6 | 2.42 | 37.3 | 0.443 | 0.1361 | 4.1 |
| 7 | 2.59 | 37.2 | 0.512 | 0.1340 | 5.7 |
| 8 | 2.70 | 37.2 | 0.365 | 0.1494 | 2.3 |
| 9 | 2.80 | 37.1 | 0.373 | 0.1496 | 2.5 |
| 10 | 2.91 | 37.1 | 0.383 | 0.1506 | 2.7 |
| 11 | 3.02 | 37.0 | 0.363 | 0.1471 | 2.3 |
| 12 | 3.13 | 37.0 | 0.358 | 0.1435 | 2.4 |
| 13 | 3.25 | 36.9 | 0.498 | 0.1429 | 4.2 |
| 14 | 3.40 | 36.8 | 0.541 | 0.1490 | 4.8 |
| 15 | 3.58 | 36.8 | 0.425 | 0.1555 | 2.8 |
| 16 | 3.75 | 36.7 | 0.520 | 0.1603 | 4.1 |
| 17 | 3.89 | 36.6 | 0.497 | 0.1741 | 3.4 |
| 18 | 4.04 | 36.5 | 0.528 | 0.1899 | 3.5 |
| 19 | 4.20 | 36.4 | 0.408 | 0.2055 | 2.0 |
| 20 | 4.34 | 36.3 | 0.387 | 0.2496 | 1.5 |
| 21 | 4.48 | 36.2 | 0.402 | 0.2569 | 1.6 |
| 22 | 4.61 | 36.1 | 0.360 | 0.2638 | 1.1 |
| 23 | 4.76 | 36.0 | 0.482 | 0.2566 | 2.3 |
| 24 | 4.92 | 35.9 | 0.522 | 0.2511 | 2.5 |
| 25 | 5.08 | 35.8 | 0.501 | 0.2568 | 2.4 |
| 26 | 5.21 | 35.7 | 0.495 | 0.2828 | 2.1 |
| 27 | 5.35 | 35.5 | 0.444 | 0.2960 | 1.6 |
| 28 | 5.48 | 35.4 | 0.414 | 0.2838 | 1.5 |
| 29 | 5.61 | 35.3 | 0.441 | 0.2758 | 1.6 |
| 30 | 5.79 | 35.2 | 0.400 | 0.2623 | 1.5 |
| 31 | 5.92 | 35.1 | 0.478 | 0.2578 | 2.0 |
| 32 | 6.08 | 34.9 | 0.440 | 0.2462 | 1.8 |
| 33 | 6.22 | 34.8 | 0.473 | 0.2549 | 2.0 |
| 34 | 6.38 | 34.7 | 0.446 | 0.2696 | 1.7 |
| 35 | 6.53 | 34.5 | 0.468 | 0.2822 | 1.8 |
| 36 | 6.70 | 34.3 | 0.434 | 0.2933 | 1.5 |
| 37 | 6.86 | 34.2 | 0.442 | 0.3094 | 1.5 |
| 38 | 7.02 | 34.0 | 0.490 | 0.2975 | 1.9 |
| 39 | 7.20 | 33.9 | 0.477 | 0.2929 | 1.7 |
| 40 | 7.37 | 33.7 | 0.508 | 0.3053 | 1.9 |
| 41 | 7.57 | 33.5 | 0.447 | 0.2982 | 1.5 |
| 42 | 7.74 | 33.3 | 0.580 | 0.2744 | 2.6 |
| 43 | 7.91 | 33.1 | 0.548 | 0.2632 | 2.4 |
| 44 | 8.06 | 32.9 | 0.484 | 0.2734 | 1.9 |
| 45 | 8.20 | 32.8 | 0.401 | 0.2747 | 1.3 |
| 46 | 8.34 | 32.6 | 0.528 | 0.2793 | 2.3 |
| 47 | 8.53 | 32.4 | 0.527 | 0.2992 | 2.0 |
| 48 | 8.71 | 32.2 | 0.564 | 0.2907 | 2.3 |
| 49 | 8.90 | 32.0 | 0.504 | 0.2881 | 1.9 |
| 50 | 9.08 | 31.8 | 0.358 | 0.2710 | 1.0 |
| 51 | 9.25 | 31.6 | 0.379 | 0.2873 | 1.0 |
| 52 | 9.41 | 31.4 | 0.350 | 0.2703 | 0.9 |
| 53 | 9.55 | 31.2 | 0.389 | 0.2878 | 1.2 |
| 54 | 9.71 | 31.0 | 0.299 | 0.2864 | 0.7 |
| 55 | 9.87 | 30.8 | 0.296 | 0.2931 | 0.6 |
| 56 | 10.03 | 30.6 | 0.374 | 0.2888 | 1.0 |
| 57 | 10.21 | 30.4 | 0.518 | 0.2958 | 1.8 |
| 58 | 10.46 | 30.1 | 0.543 | 0.3173 | 2.0 |
| 59 | 10.73 | 29.7 | 0.439 | 0.3047 | 1.3 |
| 60 | 11.00 | 29.4 | 0.403 | 0.3464 | 0.9 |
| 61 | 11.14 | 29.2 | 0.321 | 0.3957 | 0.5 |
| 62 | 11.29 | 29.0 | 0.358 | 0.3892 | 0.6 |
| 63 | 11.56 | 28.6 | 0.358 | 0.3671 | 0.7 |
| 64 | 11.78 | 28.3 | 0.499 | 0.3408 | 1.5 |
| 65 | 12.01 | 28.0 | 0.358 | 0.3942 | 0.6 |
| 66 | 12.29 | 27.6 | 0.285 | 0.4098 | 0.3 |
| 67 | 13.54 | 25.9 | 0.548 | 0.4817 | 1.1 |
| 68 | 14.32 | 24.8 | 0.539 | 0.4486 | 1.1 |
| 69 | 14.61 | 24.4 | 0.557 | 0.4601 | 1.1 |
| 70 | 15.09 | 23.7 | 0.728 | 0.4547 | 2.0 |
| 71 | 15.66 | 22.9 | 0.646 | 0.4263 | 1.5 |
| 72 | 16.04 | 22.4 | 0.396 | 0.4341 | 0.6 |
| 73 | 16.63 | 21.6 | 0.336 | 0.4189 | 0.4 |
| 74 | 17.03 | 21.1 | 0.527 | 0.3195 | 1.3 |
| 75 | 17.37 | 20.6 | 0.870 | 0.3224 | 3.2 |
| 76 | 18.06 | 19.7 | 0.497 | 0.4415 | 0.8 |
| 77 | 18.33 | 19.3 | 0.650 | 0.4548 | 1.3 |
| 78 | 18.62 | 18.9 | 0.346 | 0.4201 | 0.4 |
| 79 | 19.44 | 17.8 | 0.579 | 0.2587 | 1.5 |
| 80 | 19.70 | 17.5 | 0.441 | 0.3307 | 0.7 |
| 81 | 20.17 | 16.9 | 0.749 | 0.3129 | 2.2 |
| 82 | 20.91 | 16.0 | 1.070 | 0.2198 | 5.7 |
| 83 | 31.25 | 6.4 | 0.102 | the rule fails | 0.0 |
| 84 | 48.20 | 1.0 | 0.019 | the rule fails | 0.0 |

The heat capacity comes to 2.59 MJ/(m³ K), and the last column to 0.508 W/(m K). The mean mode moves at 0.50 km/s and has a width of 0.27 THz, against a mean spacing between branches of 48.21/84 = 0.57 THz. Weighted by the particle conductivity, the median speed is 2.09 km/s, the median lifetime 2.9 ps and the median mean free path 7.4 nm.

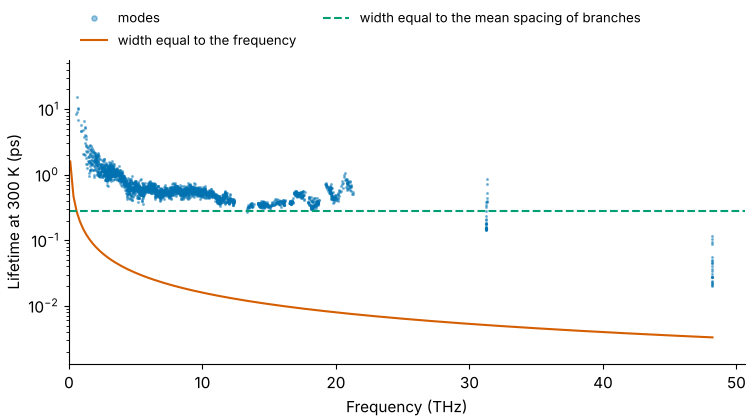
The lifetimes at 300 K of 2,500 modes of S28, picked at random from the mesh's distinct wave vectors. Modes below the dashed line overlap their neighbours, as do some above it where branches crowd. Below the solid line a mode would hardly oscillate, and none of those drawn lies there. The short lifetimes in flat branches from 31.2 THz up are probably artefacts of the rule for isotopes, which fails there.

#### The conductivity

Conductivities are in W/(m K). x, y and z are the Cartesian axes in which the conventional cell's unit vectors are a = (1.000, 0.000, 0.000), b = (−0.322, 0.947, 0.000), c = (−0.262, −0.261, 0.929).

| T (K) | xx | yy | zz | yz | xz | xy | Mean as particles | Mean between branches | Mean in total | Width ÷ frequency, capped at 100%, mean by heat capacity |
| --- | --- | --- | --- | --- | --- | --- | --- | --- | --- | --- |
| 50 | 4.697 | 5.238 | 3.010 | 0.289 | −0.159 | −0.630 | 4.269 | 0.046 | 4.315 | 0.5% |
| 100 | 1.936 | 2.181 | 1.301 | 0.062 | −0.092 | −0.213 | 1.601 | 0.205 | 1.806 | 1.4% |
| 150 | 1.446 | 1.628 | 1.008 | 0.011 | −0.086 | −0.133 | 1.012 | 0.349 | 1.361 | 2.1% |
| 200 | 1.274 | 1.431 | 0.910 | −0.011 | −0.087 | −0.103 | 0.753 | 0.452 | 1.205 | 2.7% |
| 300 | 1.142 | 1.276 | 0.841 | −0.030 | −0.090 | −0.079 | 0.508 | 0.578 | 1.086 | 4.0% |
| 400 | 1.086 | 1.204 | 0.815 | −0.038 | −0.091 | −0.067 | 0.386 | 0.649 | 1.035 | 5.3% |
| 500 | 1.055 | 1.159 | 0.804 | −0.042 | −0.091 | −0.059 | 0.311 | 0.694 | 1.006 | 6.6% |
| 600 | 1.035 | 1.126 | 0.798 | −0.044 | −0.090 | −0.052 | 0.261 | 0.725 | 0.986 | 7.8% |
| 750 | 1.015 | 1.089 | 0.794 | −0.045 | −0.089 | −0.045 | 0.210 | 0.756 | 0.966 | 9.7% |
| 900 | 1.002 | 1.061 | 0.794 | −0.045 | −0.088 | −0.039 | 0.175 | 0.777 | 0.952 | 11.6% |

At 300 K the principal values are 0.810, 1.14 and 1.31, and the terms between branches give 53% of the mean. From 300 to 600 K the mean goes as T to the power −0.14, where particles with a classical heat capacity would give −1. The value at 50 K hangs on few modes, and is the least sure.

With the heat capacity C, the mean conductivity gives the diffusivity κ/C, which sets how fast a change of temperature spreads, and the effusivity √(κC), which sets how much heat a surface takes up.

| T (K) | κ (W/(m K)) | C (MJ/(m³ K)) | Diffusivity (mm²/s) | Effusivity (W √s/(m² K)) |
| --- | --- | --- | --- | --- |
| 100 | 1.81 | 1.27 | 1.42 | 1520 |
| 300 | 1.09 | 2.59 | 0.420 | 1680 |
| 600 | 0.986 | 2.98 | 0.331 | 1710 |

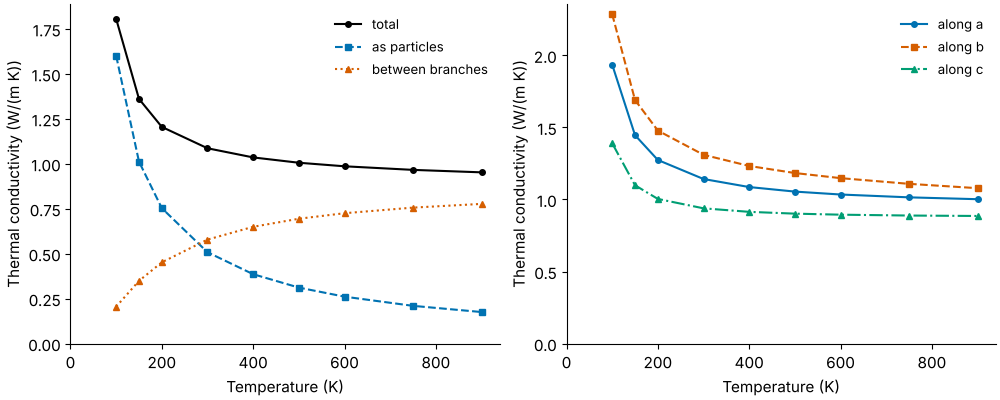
The lattice's thermal conductivity of S28, from the first run (on a mesh, with Lorentzian lines), as the mean over directions with its two parts (left), and in total along the conventional cell's axes (right).

#### Which phonons carry it

| Frequency (THz) | Particle conductivity at 300 K (mW/(m K)) |
| --- | --- |
| 0.00 to 2.41 | 365.5 |
| 2.41 to 4.82 | 51.8 |
| 4.82 to 7.23 | 28.6 |
| 7.23 to 9.64 | 24.8 |
| 9.64 to 12.05 | 12.0 |
| 12.05 to 14.46 | 2.6 |
| 14.46 to 16.87 | 5.6 |
| 16.87 to 19.28 | 7.1 |
| 19.28 to 21.70 | 9.9 |
| 21.70 to 24.11 | 0.0 |
| 24.11 to 26.52 | 0.0 |
| 26.52 to 28.93 | 0.0 |
| 28.93 to 31.34 | 0.0 |
| 31.34 to 33.75 | 0.0 |
| 33.75 to 36.16 | 0.0 |
| 36.16 to 38.57 | 0.0 |
| 38.57 to 40.98 | 0.0 |
| 40.98 to 43.39 | 0.0 |
| 43.39 to 45.80 | 0.0 |
| 45.80 to 48.21 | 0.0 |

| Mean free path up to (nm) | Share of the particle conductivity |
| --- | --- |
| 0.12 | 0.3% |
| 0.24 | 3.6% |
| 0.48 | 15.4% |
| 0.96 | 26.5% |
| 1.9 | 33.2% |
| 3.9 | 40.9% |
| 7.7 | 50.2% |
| 15 | 68.6% |
| 31 | 93.5% |

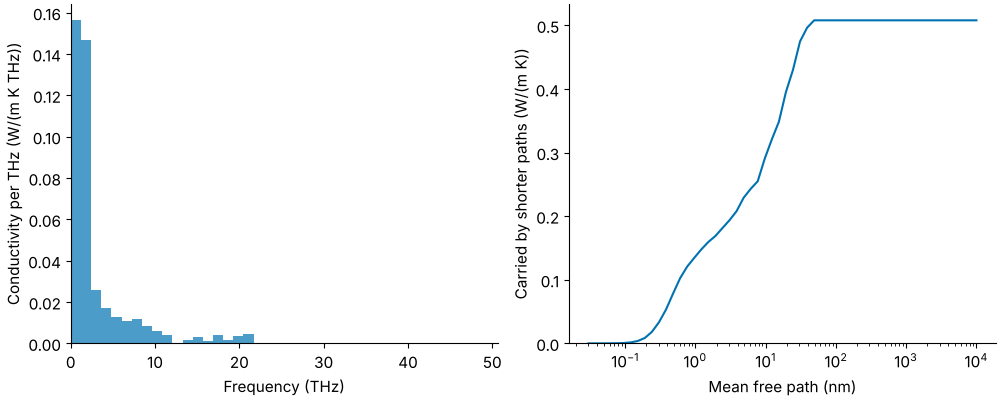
Which phonons of S28 carry the particle part of the conductivity at 300 K, by frequency (left) and accumulated over mean free path (right). Half of it comes from under 1.4 THz, and half from paths shorter than 7.4 nm.

Walls a distance L apart add a rate of about v/L to each mode. This is the mean conductivity with them, taking the terms between branches as unchanged, beside that of an isotopically pure crystal.

| T (K) | Large crystal | L = 10 nm | L = 30 nm | L = 100 nm | L = 1,000 nm | No isotopes |
| --- | --- | --- | --- | --- | --- | --- |
| 100 | 1.81 | 0.733 | 1.02 | 1.37 | 1.73 | 1.81 |
| 300 | 1.09 | 0.891 | 0.976 | 1.04 | 1.08 | 1.14 |
| 600 | 0.986 | 0.919 | 0.954 | 0.974 | 0.985 | unbounded in this theory |

#### Convergence

At 300 K, as means over directions in W/(m K):

| Run | Wave vectors | Range of the constants (Å) | As particles | Between branches | Total |
| --- | --- | --- | --- | --- | --- |
| Main | 216 | 4.99 | 0.508 | 0.578 | 1.086 |
| Coarser mesh | 80 | 4.99 | 0.429 | 0.578 | 1.007 |
| Coarser mesh and shorter range | 80 | 4.09 | 0.406 | 0.583 | 0.989 |

The runs' differences give an error bar on the mean at 300 K. Where the finer mesh gives more, what a mesh misses is taken to go as its spacing.

| Source | Arithmetic | Change (W/(m K)) |
| --- | --- | --- |
| Mesh, carried on to an endless one | (1.086 − 1.007)/(∛(216/80) − 1) | 0.201 |
| Range of the constants | 0.989 − 1.007 | −0.018 |

The root of the sum of their squares is 0.202 W/(m K).

A finite mesh misses the longest sound waves, and relaxation times treat collisions that keep the crystal momentum as if they resisted the flow. Both tend to make the value too low, and leaving out four-phonon scattering and defects makes it too high.

### The polymorph's values

At 300 K the mean is 1.09 ± 0.20 W/(m K). That bar is the mean's alone, and covers the mesh and the range of the third-order constants, but those constants weren't tested against DFT for S28. It doesn't cover the harmonic supercell's size, four-phonon scattering, the shift of frequencies with temperature or defects, which may matter more.

At 300 K S28 conducts 1.14, 1.31 and 0.939 W/(m K) along its conventional axes a, b and c. Half of its particle part comes from mean free paths under 7.4 nm, and grains of 30 nm would bring the mean down to 0.976 W/(m K).

The potential has no spins, so magnetic order, its heat capacity and its coupling to the lattice are left out. In S28 53% of the rms force at 100 K isn't harmonic, so its values at that temperature and above are rough. No separate long-range electric term is added to the phonons, so the splitting of longitudinal from transverse optical modes is missing at Γ and rough near it. The values are for a perfect crystal, and assume that the phase survives at each temperature.



## Powder patterns and thermal motion of polymorph S28

DFT here is VASP in r²SCAN+rVV10.

The phonons here are calculated in the learned interatomic potential that was used for the structure search.

A powder pattern is how a laboratory would recognise the phase. The lines' places follow from the cell by Bragg's law, λ = 2d sin θ, and their strengths from the structure factor F = Σ f·exp(−2π² g·U·g)·exp(2πi g·r), summed over the atoms. Here g is the reciprocal vector of length 1/d, r an atom's place, U its tensor of mean square displacements, and f its scattering strength. For X-rays f starts at the atomic number and falls with sin θ/λ, and for neutrons it's a fixed length, which doesn't grow with the atomic number. Both come from standard tables for neutral, natural atoms. The wavelength is set to λ = 1.5406 Å (copper Kα₁) throughout.

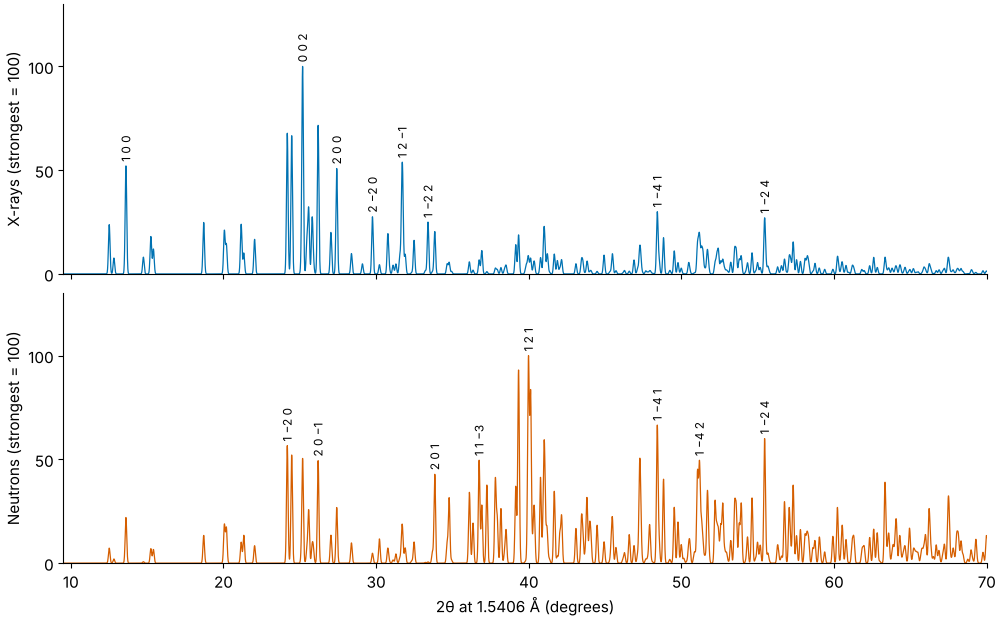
The calculated powder pattern of S28, for X-rays (top) and neutrons (bottom). Lines are given a full width of 0.12°, and some strong peaks are labelled, in the conventional cell of S28, by the reflection that adds the most at their top.

### Polymorph S28

DFT's static cell, in P1, has a = 7.215, b = 7.498 and c = 7.526 Å, with α = 99.3°, β = 105.0° and γ = 108.7°. The thermal strain comes from the learned potential's phonons in twelve strained cells. To first order it is the elastic compliance times Σ E·γ/V, where E is a mode's energy with its zero-point part, γ its Grüneisen tensor and V the volume. At 300 K that gives 0.55%, 0.71% and 0.48% along a, b and c. The cell then has a = 7.255, b = 7.551 and c = 7.563 Å, with α = 99.2°, β = 104.5° and γ = 108.8°, which is 2.1% larger in volume. The fractional coordinates are left as DFT's.

#### Thermal motion

An atom of mass m has U = Σ E·e·e*/(m·ω²), averaged over the mesh's wave vectors and summed over the branches, where E is a mode's energy with its zero-point part and e the atom's part of its eigenvector. These come from the learned potential's harmonic phonons, on a mesh of 8×8×8. A finite mesh misses a little of the longest waves' motion. At 300 K the distinct sites have the following, in Å², with B = 8π²U for the mean.

| Element and Wyckoff letter | x | y | z | Least U | Middle | Greatest | Mean U | B |
| --- | --- | --- | --- | --- | --- | --- | --- | --- |
| O a | 0.9381 | 0.9018 | 0.0332 | 0.0266 | 0.0352 | 0.0624 | 0.0414 | 3.27 |
| O a | 0.0462 | 0.9030 | 0.9346 | 0.0310 | 0.0527 | 0.0773 | 0.0537 | 4.24 |
| O a | 0.1302 | 0.3302 | 0.0278 | 0.0098 | 0.0215 | 0.0283 | 0.0199 | 1.57 |
| F a | 0.9944 | 0.1466 | 0.6769 | 0.0093 | 0.0182 | 0.0228 | 0.0168 | 1.32 |
| F a | 0.4345 | 0.2349 | 0.8262 | 0.0070 | 0.0184 | 0.0310 | 0.0188 | 1.48 |
| F a | 0.4756 | 0.9913 | 0.0587 | 0.0076 | 0.0137 | 0.0201 | 0.0138 | 1.09 |
| F a | 0.5386 | 0.3561 | 0.2534 | 0.0065 | 0.0147 | 0.0208 | 0.0140 | 1.10 |
| F a | 0.8934 | 0.7021 | 0.3074 | 0.0084 | 0.0113 | 0.0135 | 0.0111 | 0.88 |
| F a | 0.6935 | 0.9318 | 0.3631 | 0.0065 | 0.0110 | 0.0165 | 0.0114 | 0.90 |
| F a | 0.4617 | 0.7644 | 0.7181 | 0.0073 | 0.0160 | 0.0250 | 0.0161 | 1.27 |
| F a | 0.8740 | 0.2596 | 0.3100 | 0.0079 | 0.0136 | 0.0170 | 0.0128 | 1.01 |
| F a | 0.2772 | 0.3618 | 0.5120 | 0.0088 | 0.0101 | 0.0178 | 0.0123 | 0.97 |
| F a | 0.7030 | 0.2821 | 0.5897 | 0.0081 | 0.0127 | 0.0240 | 0.0149 | 1.18 |
| F a | 0.8614 | 0.4896 | 0.9424 | 0.0099 | 0.0139 | 0.0240 | 0.0159 | 1.26 |
| F a | 0.1028 | 0.5135 | 0.7550 | 0.0108 | 0.0204 | 0.0297 | 0.0203 | 1.60 |
| F a | 0.5409 | 0.6200 | 0.0433 | 0.0080 | 0.0150 | 0.0195 | 0.0142 | 1.12 |
| F a | 0.7176 | 0.6556 | 0.5576 | 0.0080 | 0.0159 | 0.0209 | 0.0149 | 1.18 |
| F a | 0.3525 | 0.6350 | 0.3090 | 0.0088 | 0.0153 | 0.0185 | 0.0142 | 1.12 |
| F a | 0.3419 | 0.0253 | 0.3507 | 0.0075 | 0.0151 | 0.0279 | 0.0168 | 1.33 |
| F a | 0.7449 | 0.1131 | 0.8615 | 0.0093 | 0.0146 | 0.0286 | 0.0175 | 1.38 |
| F a | 0.1909 | 0.8922 | 0.6306 | 0.0088 | 0.0117 | 0.0281 | 0.0162 | 1.28 |
| Ca a | 0.5710 | 0.5159 | 0.7565 | 0.0072 | 0.0101 | 0.0116 | 0.0097 | 0.76 |
| Ca a | 0.0617 | 0.0506 | 0.4125 | 0.0075 | 0.0085 | 0.0145 | 0.0102 | 0.80 |
| Ca a | 0.1226 | 0.5744 | 0.4592 | 0.0074 | 0.0094 | 0.0124 | 0.0097 | 0.77 |
| Cr a | 0.6007 | 0.1443 | 0.3257 | 0.0055 | 0.0068 | 0.0072 | 0.0065 | 0.51 |
| Cr a | 0.9679 | 0.3242 | 0.8473 | 0.0083 | 0.0087 | 0.0113 | 0.0094 | 0.74 |
| Ga a | 0.4545 | 0.0012 | 0.8134 | 0.0067 | 0.0077 | 0.0099 | 0.0081 | 0.64 |
| Ga a | 0.6072 | 0.6377 | 0.2998 | 0.0063 | 0.0075 | 0.0078 | 0.0072 | 0.57 |

| T (K) | Mean U of O | Mean U of F | Mean U of Ca | Mean U of Cr | Mean U of Ga |
| --- | --- | --- | --- | --- | --- |
| 0 | 0.0080 | 0.0042 | 0.0024 | 0.0016 | 0.0015 |
| 100 | 0.0145 | 0.0065 | 0.0040 | 0.0031 | 0.0030 |
| 200 | 0.0261 | 0.0106 | 0.0068 | 0.0055 | 0.0053 |
| 300 | 0.0383 | 0.0151 | 0.0098 | 0.0080 | 0.0077 |
| 400 | 0.0506 | 0.0198 | 0.0129 | 0.0105 | 0.0101 |
| 600 | 0.0755 | 0.0292 | 0.0192 | 0.0156 | 0.0151 |
| 900 | 0.1129 | 0.0435 | 0.0287 | 0.0233 | 0.0225 |

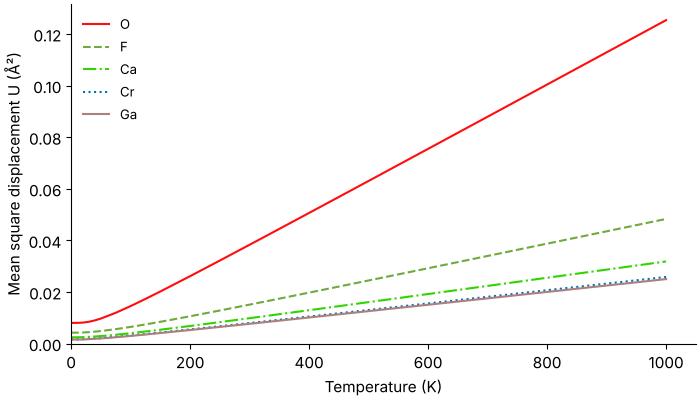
The harmonic mean square displacement along one direction in S28, averaged over directions and over each element's atoms. What remains at 0 K is zero-point motion.

#### The strongest X-ray line, worked through

For 0 0 2, d = 3.5335 Å, so 2θ = 25.18° and sin θ/λ = 0.1415 per Å. Each element's sum is over its atoms in the calculated cell of 28, and holds their phases and thermal factors.

| Element | f (electrons) | Sum, real part | Imaginary part |
| --- | --- | --- | --- |
| O | 6.61 | 2.408 | 0.035 |
| F | 7.70 | −2.370 | −1.329 |
| Ca | 15.98 | 0.317 | −1.433 |
| Cr | 20.32 | −0.910 | −1.732 |
| Ga | 27.09 | −1.491 | −1.286 |

Adding f times each sum gives |F| = 117.2 electrons. The line's strength is |F|² times the number of equivalent reflections, 2, times the Lorentz and polarisation factor (1 + cos²2θ)/(sin²θ·cos θ) = 39.2. Neutrons have the same form without the factor 1 + cos²2θ.

#### Lines

From 2θ = 3.1° to 70°, 297 distinct reflections reach 1% of the strongest for X-rays or for neutrons. These are the 150 strongest. Reflections that overlap are listed apart.

| h k l | d (Å) | 2θ (°) | Equivalents | X-ray F (electrons) | X-ray strength (strongest = 100) | Neutron F (fm) | Neutron strength (strongest = 100) |
| --- | --- | --- | --- | --- | --- | --- | --- |
| 0 0 1 | 7.0670 | 12.52 | 2 | 28.1 | 24.2 | 6.2 | 9.5 |
| 1 0 0 | 6.5010 | 13.61 | 2 | 45.2 | 53.0 | 11.7 | 28.9 |
| 1 0 −1 | 5.8081 | 15.24 | 2 | 29.8 | 18.3 | 7.4 | 9.2 |
| 0 1 −1 | 5.7453 | 15.41 | 2 | 24.6 | 12.2 | 7.2 | 8.6 |
| −1 1 1 | 4.7403 | 18.70 | 2 | 43.2 | 25.2 | 12.5 | 17.5 |
| 1 −1 1 | 4.4236 | 20.06 | 2 | 42.3 | 21.0 | 15.6 | 24.0 |
| 0 1 1 | 4.3949 | 20.19 | 2 | 35.0 | 14.1 | 15.1 | 22.0 |
| 1 1 −1 | 4.1956 | 21.16 | 2 | 48.2 | 24.3 | 12.2 | 13.2 |
| 1 0 1 | 4.1622 | 21.33 | 2 | 31.5 | 10.2 | 14.2 | 17.6 |
| 1 1 0 | 4.0303 | 22.04 | 2 | 42.0 | 17.0 | 11.6 | 11.1 |
| 1 −2 0 | 3.6780 | 24.18 | 2 | 93.3 | 69.0 | 33.0 | 74.4 |
| 1 0 −2 | 3.6352 | 24.47 | 2 | 93.7 | 67.8 | 32.0 | 68.5 |
| 0 0 2 | 3.5335 | 25.18 | 2 | 117.2 | 100.0 | 32.1 | 65.1 |
| 2 −1 0 | 3.4949 | 25.47 | 2 | 47.2 | 15.8 | 11.7 | 8.4 |
| 0 2 −1 | 3.4797 | 25.58 | 2 | 66.8 | 31.4 | 23.2 | 33.1 |
| 0 2 0 | 3.4494 | 25.81 | 2 | 61.8 | 26.4 | 13.0 | 10.2 |
| 1 −2 1 | 3.4000 | 26.19 | 2 | 62.1 | 25.9 | 16.5 | 16.1 |
| 2 0 −1 | 3.3984 | 26.20 | 2 | 84.3 | 47.6 | 29.0 | 49.2 |
| 1 1 −2 | 3.2952 | 27.04 | 2 | 57.0 | 20.4 | 17.9 | 17.7 |
| 2 0 0 | 3.2505 | 27.42 | 2 | 92.2 | 51.7 | 25.6 | 35.2 |
| −1 1 2 | 3.1424 | 28.38 | 2 | 38.1 | 8.2 | 15.1 | 11.4 |
| 2 −2 0 | 2.9999 | 29.76 | 2 | 74.1 | 28.0 | 11.7 | 6.3 |
| 1 −1 2 | 2.9556 | 30.21 | 2 | 30.3 | 4.5 | 18.5 | 15.3 |
| 2 0 −2 | 2.9040 | 30.76 | 2 | 63.4 | 19.1 | 14.6 | 9.3 |
| 0 2 1 | 2.8223 | 31.68 | 2 | 79.9 | 28.5 | 19.5 | 15.6 |
| 1 2 −1 | 2.8173 | 31.74 | 2 | 89.6 | 35.7 | 18.1 | 13.4 |
| −2 1 2 | 2.8030 | 31.90 | 2 | 46.5 | 9.5 | 15.4 | 9.6 |
| 1 0 2 | 2.7541 | 32.48 | 2 | 62.4 | 16.5 | 18.5 | 13.4 |
| 1 −2 2 | 2.6809 | 33.40 | 2 | 79.9 | 25.4 | 4.6 | 0.8 |
| 2 0 1 | 2.6468 | 33.84 | 2 | 73.2 | 20.8 | 39.4 | 56.2 |
| 2 1 0 | 2.5868 | 34.65 | 2 | 36.2 | 4.8 | 18.7 | 12.2 |
| 1 2 −2 | 2.5773 | 34.78 | 2 | 39.1 | 5.6 | 34.5 | 41.0 |
| 1 0 −3 | 2.4864 | 36.09 | 2 | 37.7 | 4.8 | 30.3 | 29.6 |
| 1 −3 0 | 2.4839 | 36.13 | 2 | 20.9 | 1.5 | 23.9 | 18.3 |
| 1 −3 1 | 2.4699 | 36.35 | 2 | 23.8 | 1.9 | 28.3 | 25.4 |
| 1 1 −3 | 2.4439 | 36.75 | 2 | 46.1 | 6.9 | 45.7 | 65.1 |
| 0 1 −3 | 2.4325 | 36.92 | 2 | 52.4 | 8.8 | 31.9 | 31.4 |
| −3 1 1 | 2.4117 | 37.25 | 2 | 19.1 | 1.1 | 40.4 | 49.5 |
| 0 3 −1 | 2.3776 | 37.81 | 2 | 30.3 | 2.8 | 42.2 | 52.6 |
| −2 2 2 | 2.3702 | 37.93 | 2 | 26.5 | 2.1 | 30.6 | 27.5 |
| 0 0 3 | 2.3557 | 38.17 | 2 | 32.4 | 3.1 | 34.5 | 34.5 |
| 3 −1 0 | 2.3358 | 38.51 | 2 | 36.9 | 4.0 | 26.6 | 20.3 |
| 0 3 0 | 2.2996 | 39.14 | 2 | 71.5 | 14.4 | 41.8 | 48.4 |
| 2 0 −3 | 2.2905 | 39.30 | 2 | 12.1 | 0.4 | 31.8 | 27.8 |
| 3 0 −1 | 2.2890 | 39.33 | 2 | 82.0 | 18.7 | 56.6 | 88.1 |
| 1 1 2 | 2.2868 | 39.37 | 2 | 5.9 | 0.1 | 21.7 | 12.9 |
| 2 −1 2 | 2.2551 | 39.95 | 2 | 45.7 | 5.6 | 40.0 | 42.8 |
| 1 2 1 | 2.2528 | 39.99 | 2 | 37.7 | 3.8 | 59.6 | 95.0 |
| 2 −3 1 | 2.2458 | 40.12 | 2 | 50.6 | 6.8 | 61.4 | 100.0 |
| 0 2 −3 | 2.2371 | 40.28 | 2 | 23.4 | 1.4 | 22.6 | 13.5 |
| −3 1 2 | 2.2326 | 40.37 | 2 | 39.6 | 4.1 | 31.2 | 25.6 |
| 2 −2 2 | 2.2118 | 40.76 | 2 | 50.6 | 6.6 | 45.3 | 52.9 |
| −2 3 1 | 2.2003 | 40.99 | 2 | 79.6 | 16.1 | 42.8 | 46.9 |
| 0 2 2 | 2.1974 | 41.04 | 2 | 65.0 | 10.7 | 40.8 | 42.5 |
| 2 1 1 | 2.1912 | 41.16 | 2 | 26.7 | 1.8 | 24.9 | 15.8 |
| 3 0 −2 | 2.1884 | 41.22 | 2 | 59.1 | 8.8 | 19.9 | 10.0 |
| 2 1 −3 | 2.1658 | 41.67 | 2 | 62.5 | 9.6 | 42.1 | 44.1 |
| 2 2 −1 | 2.1481 | 42.03 | 2 | 32.9 | 2.6 | 27.0 | 17.8 |
| 1 −1 3 | 2.1423 | 42.15 | 2 | 53.6 | 6.8 | 34.7 | 29.3 |
| 2 2 −2 | 2.0978 | 43.09 | 2 | 47.0 | 5.0 | 30.6 | 21.9 |
| 2 0 2 | 2.0811 | 43.45 | 2 | 53.6 | 6.4 | 34.2 | 26.9 |
| 1 −2 3 | 2.0770 | 43.54 | 2 | 49.4 | 5.4 | 26.7 | 16.4 |
| −3 2 2 | 2.0653 | 43.80 | 2 | 21.8 | 1.0 | 35.0 | 27.8 |
| 3 −1 1 | 2.0642 | 43.82 | 2 | 49.4 | 5.3 | 24.8 | 14.0 |
| 3 −2 1 | 2.0571 | 43.98 | 2 | 19.3 | 0.8 | 31.2 | 22.0 |
| 1 3 −1 | 2.0532 | 44.07 | 2 | 26.7 | 1.5 | 25.7 | 14.9 |
| 0 3 1 | 2.0356 | 44.47 | 2 | 24.3 | 1.2 | 32.9 | 24.0 |
| 1 0 3 | 2.0162 | 44.92 | 2 | 58.7 | 7.1 | 20.8 | 9.4 |
| 1 3 −2 | 1.9960 | 45.40 | 2 | 17.6 | 0.6 | 22.9 | 11.2 |
| 3 1 −1 | 1.9928 | 45.48 | 2 | 69.5 | 9.7 | 34.2 | 24.9 |
| 2 −3 2 | 1.9834 | 45.71 | 2 | 28.4 | 1.6 | 21.7 | 9.9 |
| 1 3 0 | 1.9483 | 46.58 | 2 | 26.8 | 1.4 | 29.7 | 18.1 |
| 3 0 −3 | 1.9360 | 46.89 | 2 | 60.4 | 6.8 | 23.5 | 11.1 |
| −2 3 2 | 1.9218 | 47.26 | 2 | 76.2 | 10.7 | 52.3 | 54.6 |
| −2 2 3 | 1.9191 | 47.33 | 2 | 61.6 | 7.0 | 35.9 | 25.7 |
| 2 2 −3 | 1.8973 | 47.91 | 2 | 25.0 | 1.1 | 34.1 | 22.6 |
| 1 −4 1 | 1.8785 | 48.42 | 2 | 128.9 | 29.0 | 66.0 | 83.3 |
| 3 1 0 | 1.8744 | 48.53 | 2 | 61.5 | 6.6 | 26.8 | 13.7 |
| 1 0 −4 | 1.8638 | 48.82 | 2 | 101.6 | 17.7 | 51.4 | 49.9 |
| 2 −4 0 | 1.8390 | 49.53 | 2 | 82.6 | 11.3 | 43.8 | 35.4 |
| 0 1 −4 | 1.8306 | 49.77 | 2 | 58.3 | 5.6 | 37.7 | 26.0 |
| 2 −4 1 | 1.8232 | 49.98 | 2 | 41.8 | 2.8 | 25.4 | 11.7 |
| 2 1 2 | 1.8043 | 50.55 | 2 | 28.9 | 1.3 | 25.3 | 11.4 |
| −4 2 1 | 1.7879 | 51.04 | 2 | 79.6 | 9.8 | 53.0 | 49.1 |
| 2 −1 3 | 1.7843 | 51.15 | 2 | 48.6 | 3.6 | 25.7 | 11.5 |
| 1 −4 2 | 1.7831 | 51.19 | 2 | 58.1 | 5.2 | 39.4 | 27.1 |
| 2 1 −4 | 1.7831 | 51.19 | 2 | 67.0 | 6.9 | 34.6 | 20.9 |
| 2 2 1 | 1.7794 | 51.30 | 2 | 78.7 | 9.5 | 34.2 | 20.4 |
| 3 −2 2 | 1.7761 | 51.41 | 2 | 79.5 | 9.6 | 25.0 | 10.8 |
| 0 0 4 | 1.7667 | 51.70 | 2 | 80.9 | 9.8 | 49.0 | 41.1 |
| −4 1 2 | 1.7643 | 51.78 | 2 | 46.3 | 3.2 | 25.3 | 10.9 |
| 3 −1 2 | 1.7510 | 52.20 | 2 | 60.2 | 5.3 | 47.5 | 38.1 |
| 4 −2 0 | 1.7475 | 52.31 | 2 | 76.6 | 8.6 | 35.0 | 20.7 |
| 0 2 3 | 1.7442 | 52.42 | 2 | 87.9 | 11.2 | 34.1 | 19.5 |
| 0 4 −2 | 1.7398 | 52.56 | 2 | 33.7 | 1.6 | 24.9 | 10.4 |
| −2 4 1 | 1.7392 | 52.58 | 2 | 56.2 | 4.6 | 28.3 | 13.3 |
| 4 −1 0 | 1.7355 | 52.70 | 2 | 66.4 | 6.3 | 46.6 | 36.0 |
| −4 2 2 | 1.7195 | 53.23 | 2 | 64.1 | 5.8 | 29.6 | 14.3 |
| −1 4 1 | 1.7119 | 53.48 | 2 | 91.2 | 11.6 | 46.6 | 35.2 |
| 4 0 −1 | 1.7089 | 53.59 | 2 | 89.0 | 11.0 | 45.2 | 33.1 |
| 2 3 −2 | 1.7035 | 53.77 | 2 | 50.9 | 3.6 | 28.1 | 12.7 |
| 2 3 −1 | 1.7030 | 53.79 | 2 | 50.3 | 3.5 | 27.0 | 11.7 |
| 4 0 −2 | 1.6992 | 53.92 | 2 | 32.6 | 1.4 | 27.0 | 11.7 |
| 3 −4 0 | 1.6990 | 53.92 | 2 | 59.0 | 4.7 | 35.6 | 20.3 |
| 3 2 −2 | 1.6873 | 54.33 | 2 | 63.4 | 5.4 | 32.1 | 16.3 |
| 3 2 −1 | 1.6789 | 54.62 | 2 | 88.5 | 10.4 | 51.3 | 41.3 |
| 2 0 3 | 1.6688 | 54.98 | 2 | 65.2 | 5.5 | 29.1 | 13.1 |
| 1 −2 4 | 1.6563 | 55.43 | 2 | 110.3 | 15.6 | 55.4 | 47.0 |
| 3 0 −4 | 1.6556 | 55.46 | 2 | 70.9 | 6.4 | 37.1 | 21.1 |
| 4 −3 0 | 1.6553 | 55.47 | 2 | 62.0 | 4.9 | 28.1 | 12.1 |
| −2 3 3 | 1.6330 | 56.29 | 2 | 52.2 | 3.4 | 26.4 | 10.4 |
| 0 3 −4 | 1.6209 | 56.75 | 2 | 77.4 | 7.3 | 51.3 | 38.9 |
| 0 1 4 | 1.6130 | 57.05 | 2 | 58.3 | 4.1 | 42.4 | 26.4 |
| 0 4 −3 | 1.6064 | 57.31 | 2 | 85.2 | 8.6 | 44.4 | 28.7 |
| 3 2 −3 | 1.6059 | 57.33 | 2 | 78.6 | 7.3 | 38.5 | 21.5 |
| 4 0 −3 | 1.6007 | 57.53 | 2 | 54.5 | 3.5 | 29.8 | 12.9 |
| 1 4 −2 | 1.5941 | 57.79 | 2 | 65.0 | 4.9 | 33.0 | 15.7 |
| −4 3 2 | 1.5867 | 58.09 | 2 | 62.6 | 4.5 | 31.4 | 14.0 |
| 0 4 1 | 1.5828 | 58.24 | 2 | 73.7 | 6.2 | 29.0 | 12.0 |
| 1 0 4 | 1.5808 | 58.33 | 2 | 59.8 | 4.1 | 27.5 | 10.7 |
| −4 2 3 | 1.5740 | 58.60 | 2 | 33.1 | 1.2 | 25.7 | 9.3 |
| −2 4 2 | 1.5703 | 58.75 | 2 | 63.2 | 4.5 | 27.2 | 10.3 |
| 4 −3 1 | 1.5638 | 59.02 | 2 | 51.2 | 2.9 | 31.8 | 14.1 |
| 4 1 −1 | 1.5425 | 59.92 | 2 | 46.0 | 2.3 | 35.3 | 17.0 |
| −1 2 4 | 1.5357 | 60.21 | 2 | 83.2 | 7.4 | 50.7 | 34.7 |
| −3 4 2 | 1.5282 | 60.54 | 2 | 40.9 | 1.8 | 28.6 | 10.9 |
| 2 −4 3 | 1.5228 | 60.78 | 2 | 62.6 | 4.1 | 33.4 | 14.9 |
| 1 4 −3 | 1.5134 | 61.19 | 2 | 55.6 | 3.2 | 28.5 | 10.7 |
| 3 −2 3 | 1.5114 | 61.28 | 2 | 50.2 | 2.6 | 30.1 | 11.9 |
| −4 4 1 | 1.4886 | 62.33 | 2 | 63.6 | 4.0 | 35.5 | 16.2 |
| 4 0 1 | 1.4829 | 62.59 | 2 | 78.1 | 6.0 | 38.6 | 19.0 |
| 3 −1 3 | 1.4782 | 62.81 | 2 | 31.3 | 1.0 | 29.5 | 11.0 |
| 1 −5 0 | 1.4673 | 63.33 | 2 | 61.0 | 3.5 | 56.3 | 39.6 |
| 4 1 0 | 1.4631 | 63.54 | 2 | 35.4 | 1.2 | 27.4 | 9.4 |
| 0 1 −5 | 1.4619 | 63.59 | 2 | 48.5 | 2.2 | 31.7 | 12.5 |
| 2 −1 4 | 1.4562 | 63.88 | 2 | 24.6 | 0.6 | 28.5 | 10.0 |
| −4 3 3 | 1.4535 | 64.01 | 2 | 50.2 | 2.3 | 34.1 | 14.3 |
| 4 0 −4 | 1.4520 | 64.08 | 2 | 55.2 | 2.8 | 41.5 | 21.2 |
| 4 −2 2 | 1.4480 | 64.28 | 2 | 46.0 | 1.9 | 28.8 | 10.1 |
| 3 3 −2 | 1.4352 | 64.92 | 2 | 26.4 | 0.6 | 35.5 | 15.2 |
| 3 3 −1 | 1.4146 | 65.99 | 2 | 39.4 | 1.4 | 35.3 | 14.7 |
| 3 0 −5 | 1.4101 | 66.22 | 2 | 65.2 | 3.7 | 48.5 | 27.6 |
| −4 2 4 | 1.4015 | 66.68 | 2 | 39.6 | 1.3 | 28.5 | 9.5 |
| −3 5 1 | 1.3915 | 67.22 | 2 | 56.2 | 2.6 | 31.6 | 11.5 |
| 3 0 3 | 1.3874 | 67.45 | 2 | 62.7 | 3.3 | 37.0 | 15.7 |
| 4 1 −4 | 1.3869 | 67.48 | 2 | 37.8 | 1.2 | 29.1 | 9.7 |
| −2 4 3 | 1.3861 | 67.52 | 2 | 57.5 | 2.7 | 36.2 | 15.0 |
| 5 0 −2 | 1.3720 | 68.31 | 2 | 51.9 | 2.2 | 29.6 | 9.9 |
| 0 5 −3 | 1.3553 | 69.27 | 2 | 29.5 | 0.7 | 31.1 | 10.7 |
| 4 1 1 | 1.3434 | 69.97 | 2 | 37.0 | 1.1 | 37.2 | 15.1 |

### Limits

As a test, six supercells were drawn from the harmonic phonons' own distribution of displacements, with zero-point motion. This is the rms force that the harmonic constants miss in them, as a share of the whole, at the first of 100, 300 and 600 K where it passes 40%. The test's supercell is smaller than the phonons', and has harmonic constants of its own. A large share need not shift an element's mean frequency much.

| T (K) | All atoms of S28 | O | F | Ca | Cr | Ga |
| --- | --- | --- | --- | --- | --- | --- |
| 100 | 53% | 77% | 18% | 21% | 18% | 21% |

Texture, absorption, anomalous scattering and diffuse scattering are left out. The neutron pattern is the nuclei's alone, with no magnetic lines. In S28 53% of the rms force at 100 K isn't harmonic, so its values at that temperature and above are rough. No separate long-range electric term is added to the phonons, so the splitting of longitudinal from transverse optical modes is missing at Γ and rough near it.

## Local structure and the atoms' vibrations of polymorph S28

The phonons here are calculated in the learned interatomic potential that was used for the structure search.

Total scattering and X-ray absorption fine structure see distances between atoms, blurred by vibration. Neighbours tend to move together, so the blur is less than their separate motions would give. For two atoms joined by the unit vector d, the mean square relative displacement is σ² = d·U₁·d + d·U₂·d − 2⟨(d·u₁)(d·u₂)⟩, where U is an atom's own mean square displacement and the last term is summed over all the phonons with their phases.

### Polymorph S28

The phonons are the learned potential's, from a supercell of 3164 atoms and a mesh of 8×8×8 wave vectors. Distances are those of its static structure, with no thermal expansion.

#### Near contacts

Each row is a set of contacts that symmetry makes equal, in the first shell of its two elements. Two elements are listed if their shortest distance is within 1.25 times the larger of their nearest-neighbour distances. A shell ends at the widest gap in their distances that begins within 1.35 times the shortest. σ² is in Å². The last column is the share of the two atoms' separate motion at 300 K that their moving together removes.

| Pair | Length (Å) | In the primitive cell | σ² at 20 K | σ² at 100 K | σ² at 200 K | σ² at 300 K | σ² at 450 K | σ² at 600 K | Correlation |
| --- | --- | --- | --- | --- | --- | --- | --- | --- | --- |
| O–O | 1.204 | 1 | 0.0013 | 0.0013 | 0.0013 | 0.0013 | 0.0013 | 0.0014 | 98% |
| Ca–O | 2.734 | 1 | 0.0097 | 0.0146 | 0.0250 | 0.0362 | 0.0534 | 0.0707 | 36% |
| Ca–O | 3.180 | 1 | 0.0143 | 0.0258 | 0.0468 | 0.0687 | 0.1021 | 0.1357 | 1% |
| Ca–O | 3.494 | 1 | 0.0121 | 0.0197 | 0.0349 | 0.0510 | 0.0756 | 0.1003 | 15% |
| Ca–O | 3.592 | 1 | 0.0077 | 0.0116 | 0.0192 | 0.0275 | 0.0403 | 0.0533 | 15% |
| Ca–O | 3.601 | 1 | 0.0098 | 0.0158 | 0.0277 | 0.0404 | 0.0597 | 0.0792 | 24% |
| Cr–O | 1.539 | 1 | 0.0013 | 0.0013 | 0.0013 | 0.0014 | 0.0014 | 0.0016 | 93% |
| Ca–F | 2.214 | 1 | 0.0034 | 0.0036 | 0.0045 | 0.0057 | 0.0077 | 0.0099 | 74% |
| Ca–F | 2.222 | 1 | 0.0035 | 0.0037 | 0.0045 | 0.0057 | 0.0078 | 0.0100 | 72% |
| Ca–F | 2.223 | 1 | 0.0037 | 0.0038 | 0.0045 | 0.0057 | 0.0077 | 0.0098 | 68% |
| Ca–F | 2.228 | 1 | 0.0037 | 0.0039 | 0.0046 | 0.0058 | 0.0079 | 0.0102 | 73% |
| Ca–F | 2.230 | 1 | 0.0034 | 0.0036 | 0.0044 | 0.0056 | 0.0076 | 0.0097 | 69% |
| Ca–F | 2.252 | 1 | 0.0039 | 0.0041 | 0.0050 | 0.0064 | 0.0088 | 0.0113 | 62% |
| Ca–F | 2.257 | 1 | 0.0034 | 0.0037 | 0.0048 | 0.0061 | 0.0084 | 0.0108 | 63% |
| Ca–F | 2.266 | 1 | 0.0038 | 0.0041 | 0.0052 | 0.0066 | 0.0092 | 0.0118 | 72% |
| Ca–F | 2.268 | 1 | 0.0037 | 0.0040 | 0.0051 | 0.0066 | 0.0091 | 0.0117 | 58% |
| Ca–F | 2.270 | 1 | 0.0039 | 0.0042 | 0.0053 | 0.0068 | 0.0094 | 0.0121 | 66% |
| Ca–F | 2.287 | 1 | 0.0039 | 0.0043 | 0.0056 | 0.0073 | 0.0101 | 0.0131 | 63% |
| Ca–F | 2.323 | 1 | 0.0043 | 0.0046 | 0.0060 | 0.0078 | 0.0109 | 0.0142 | 56% |
| Ca–F | 2.327 | 1 | 0.0044 | 0.0050 | 0.0069 | 0.0093 | 0.0131 | 0.0171 | 66% |
| Ca–F | 2.340 | 1 | 0.0046 | 0.0050 | 0.0068 | 0.0091 | 0.0128 | 0.0167 | 65% |
| Ca–F | 2.351 | 1 | 0.0046 | 0.0051 | 0.0069 | 0.0092 | 0.0129 | 0.0168 | 53% |
| Ca–F | 2.353 | 1 | 0.0045 | 0.0049 | 0.0065 | 0.0086 | 0.0121 | 0.0157 | 57% |
| Ca–F | 2.385 | 1 | 0.0051 | 0.0057 | 0.0078 | 0.0106 | 0.0150 | 0.0196 | 46% |
| Ca–F | 2.464 | 1 | 0.0055 | 0.0064 | 0.0092 | 0.0126 | 0.0181 | 0.0238 | 39% |
| Ca–F | 2.502 | 1 | 0.0064 | 0.0079 | 0.0120 | 0.0168 | 0.0244 | 0.0321 | 27% |
| Ca–F | 2.529 | 1 | 0.0067 | 0.0086 | 0.0133 | 0.0188 | 0.0273 | 0.0360 | 29% |
| Ca–F | 2.636 | 1 | 0.0066 | 0.0090 | 0.0143 | 0.0203 | 0.0296 | 0.0391 | 9% |
| Cr–F | 1.798 | 1 | 0.0019 | 0.0019 | 0.0020 | 0.0021 | 0.0026 | 0.0031 | 88% |
| Cr–F | 1.799 | 1 | 0.0019 | 0.0020 | 0.0020 | 0.0022 | 0.0027 | 0.0032 | 89% |
| Cr–F | 1.811 | 1 | 0.0020 | 0.0020 | 0.0021 | 0.0023 | 0.0027 | 0.0033 | 88% |
| Cr–F | 1.865 | 1 | 0.0022 | 0.0022 | 0.0023 | 0.0026 | 0.0032 | 0.0040 | 83% |
| Cr–F | 1.902 | 1 | 0.0024 | 0.0024 | 0.0026 | 0.0030 | 0.0038 | 0.0047 | 77% |
| Cr–F | 1.909 | 1 | 0.0024 | 0.0024 | 0.0027 | 0.0031 | 0.0040 | 0.0050 | 83% |
| Cr–F | 1.915 | 1 | 0.0026 | 0.0026 | 0.0028 | 0.0033 | 0.0043 | 0.0054 | 78% |
| Cr–F | 1.921 | 1 | 0.0025 | 0.0025 | 0.0028 | 0.0032 | 0.0041 | 0.0051 | 79% |
| Cr–F | 1.948 | 1 | 0.0027 | 0.0028 | 0.0031 | 0.0037 | 0.0048 | 0.0061 | 71% |
| Cr–F | 1.950 | 1 | 0.0025 | 0.0026 | 0.0029 | 0.0034 | 0.0044 | 0.0055 | 77% |
| Cr–F | 2.161 | 1 | 0.0042 | 0.0049 | 0.0069 | 0.0094 | 0.0133 | 0.0174 | 52% |
| Ga–F | 1.784 | 1 | 0.0018 | 0.0019 | 0.0019 | 0.0021 | 0.0026 | 0.0031 | 85% |
| Ga–F | 1.814 | 1 | 0.0020 | 0.0020 | 0.0021 | 0.0024 | 0.0030 | 0.0037 | 85% |
| Ga–F | 1.816 | 1 | 0.0020 | 0.0021 | 0.0022 | 0.0025 | 0.0032 | 0.0039 | 83% |
| Ga–F | 1.826 | 1 | 0.0021 | 0.0021 | 0.0023 | 0.0026 | 0.0032 | 0.0039 | 83% |
| Ga–F | 1.841 | 1 | 0.0022 | 0.0022 | 0.0024 | 0.0027 | 0.0034 | 0.0042 | 84% |
| Ga–F | 1.845 | 1 | 0.0022 | 0.0023 | 0.0024 | 0.0028 | 0.0036 | 0.0044 | 82% |
| Ga–F | 1.851 | 1 | 0.0022 | 0.0023 | 0.0025 | 0.0029 | 0.0036 | 0.0045 | 84% |
| Ga–F | 1.877 | 1 | 0.0024 | 0.0024 | 0.0028 | 0.0033 | 0.0043 | 0.0054 | 83% |
| Ga–F | 1.937 | 1 | 0.0029 | 0.0030 | 0.0035 | 0.0043 | 0.0058 | 0.0074 | 74% |
| Ga–F | 1.949 | 1 | 0.0029 | 0.0030 | 0.0036 | 0.0045 | 0.0061 | 0.0077 | 68% |
| Ga–F | 2.018 | 1 | 0.0034 | 0.0037 | 0.0047 | 0.0062 | 0.0085 | 0.0111 | 55% |

Where a shell is narrow, a measurement sees its thermal σ² and the static variance of its lengths added together. By kind, and split at any gap of over 0.2 Å, these are:

| Pair | Contacts in the primitive cell | Mean length (Å) | Static variance (Å²) | Thermal σ² at 20 K (Å²) | At 300 K | Range of lengths (Å) | Range of σ² at 300 K |
| --- | --- | --- | --- | --- | --- | --- | --- |
| O–O | 1 | 1.204 | 0.0000 | 0.0013 | 0.0013 | 1.204 to 1.204 | 0.0013 to 0.0013 |
| Ca–O from 2.73 Å | 1 | 2.734 | 0.0000 | 0.0097 | 0.0362 | 2.734 to 2.734 | 0.0362 to 0.0362 |
| Ca–O from 3.18 Å | 1 | 3.180 | 0.0000 | 0.0143 | 0.0687 | 3.180 to 3.180 | 0.0687 to 0.0687 |
| Ca–O from 3.49 Å | 3 | 3.562 | 0.0023 | 0.0099 | 0.0396 | 3.494 to 3.601 | 0.0275 to 0.0510 |
| Cr–O | 1 | 1.539 | 0.0000 | 0.0013 | 0.0014 | 1.539 to 1.539 | 0.0014 to 0.0014 |
| Ca–F | 21 | 2.330 | 0.0127 | 0.0044 | 0.0091 | 2.214 to 2.636 | 0.0056 to 0.0203 |
| Cr–F from 1.80 Å | 10 | 1.882 | 0.0032 | 0.0023 | 0.0029 | 1.798 to 1.950 | 0.0021 to 0.0037 |
| Cr–F from 2.16 Å | 1 | 2.161 | 0.0000 | 0.0042 | 0.0094 | 2.161 to 2.161 | 0.0094 to 0.0094 |
| Ga–F | 11 | 1.869 | 0.0045 | 0.0024 | 0.0033 | 1.784 to 2.018 | 0.0021 to 0.0062 |

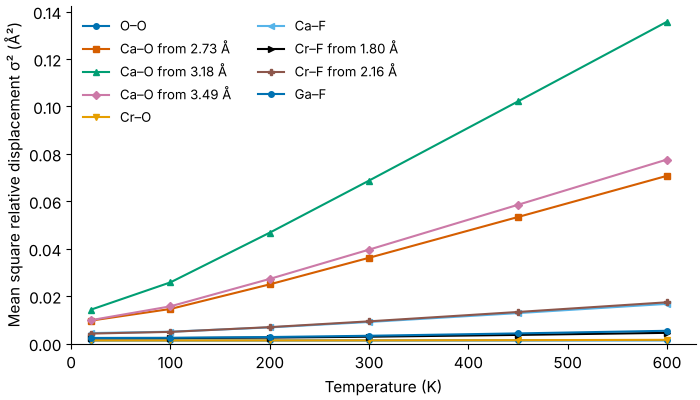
The mean σ² of each kind of near contact in S28. A stiff bond has a small value that rises slowly.

#### Pair distribution

Every pair within 13.5 Å adds a Gaussian of variance σ² at its distance. With ρᵢⱼ(r) the pairs of two elements per Å and per atom, each counted from both of its atoms, ρ the atoms per Å³ and w an element's weight, G(r) = Σ wᵢ·wⱼ·ρᵢⱼ(r)/(⟨w⟩²·r) − 4πr·ρ. Here ρ = 1/13.056. For X-rays w is taken as the atomic number, and for neutrons it is the natural element's scattering length in pymatgen's table. At 300 K, in 1/Å²:

| r (Å) | X-rays | neutrons |
| --- | --- | --- |
| 1.20 | −0.90 | −0.44 |
| 1.30 | −1.24 | −1.23 |
| 1.40 | −1.35 | −1.35 |
| 1.50 | −1.09 | −1.24 |
| 1.60 | −1.40 | −1.46 |
| 1.70 | −1.23 | −1.36 |
| 1.80 | 3.46 | 1.82 |
| 1.90 | 2.97 | 1.26 |
| 2.00 | −0.11 | −0.77 |
| 2.10 | −1.18 | −1.41 |
| 2.20 | 0.06 | −0.46 |
| 2.30 | 0.27 | −0.19 |
| 2.40 | −0.58 | −0.36 |
| 2.50 | −0.51 | 0.82 |
| 2.60 | −0.10 | 2.14 |
| 2.70 | −0.26 | 2.08 |
| 2.80 | −0.77 | 1.23 |
| 2.90 | −1.30 | 0.28 |
| 3.00 | −1.69 | −0.47 |
| 3.10 | −1.87 | −0.90 |
| 3.20 | −1.90 | −1.12 |
| 3.30 | −1.83 | −1.26 |
| 3.40 | −1.32 | −1.18 |
| 3.50 | 0.20 | −0.56 |
| 3.60 | 1.75 | 0.23 |
| 3.70 | 2.58 | 0.67 |
| 3.80 | 3.58 | 0.95 |
| 3.90 | 2.78 | 0.49 |
| 4.00 | 1.23 | −0.16 |
| 4.10 | −0.14 | −0.52 |
| 4.20 | −0.71 | −0.56 |
| 4.30 | −0.47 | −0.39 |
| 4.40 | 0.01 | −0.10 |
| 4.50 | 0.21 | 0.17 |
| 4.60 | 0.01 | 0.23 |
| 4.70 | −0.43 | 0.07 |
| 4.80 | −0.78 | −0.10 |
| 4.90 | −0.56 | −0.03 |
| 5.00 | 0.05 | 0.33 |
| 5.10 | 0.36 | 0.67 |
| 5.20 | 0.29 | 0.83 |
| 5.30 | 0.18 | 0.90 |
| 5.40 | 0.24 | 0.93 |
| 5.50 | 0.41 | 0.84 |
| 5.60 | 0.39 | 0.50 |
| 5.70 | 0.05 | −0.07 |
| 5.80 | −0.32 | −0.53 |
| 5.90 | −0.62 | −0.68 |
| 6.00 | −0.93 | −0.69 |
| 6.10 | −0.86 | −0.60 |
| 6.20 | −0.55 | −0.52 |
| 6.30 | −0.46 | −0.58 |
| 6.40 | −0.68 | −0.77 |
| 6.50 | −0.83 | −0.92 |
| 6.60 | −0.62 | −0.84 |
| 6.70 | −0.47 | −0.62 |
| 6.80 | −0.32 | −0.37 |
| 6.90 | −0.05 | −0.16 |
| 7.00 | 0.00 | −0.10 |
| 7.10 | 0.13 | 0.05 |
| 7.20 | 0.63 | 0.46 |
| 7.30 | 1.02 | 0.89 |
| 7.40 | 1.26 | 1.18 |
| 7.50 | 1.67 | 1.42 |
| 7.60 | 1.41 | 1.24 |
| 7.70 | 0.43 | 0.66 |
| 7.80 | −0.43 | 0.14 |
| 7.90 | −0.72 | −0.06 |
| 8.00 | −0.48 | 0.01 |

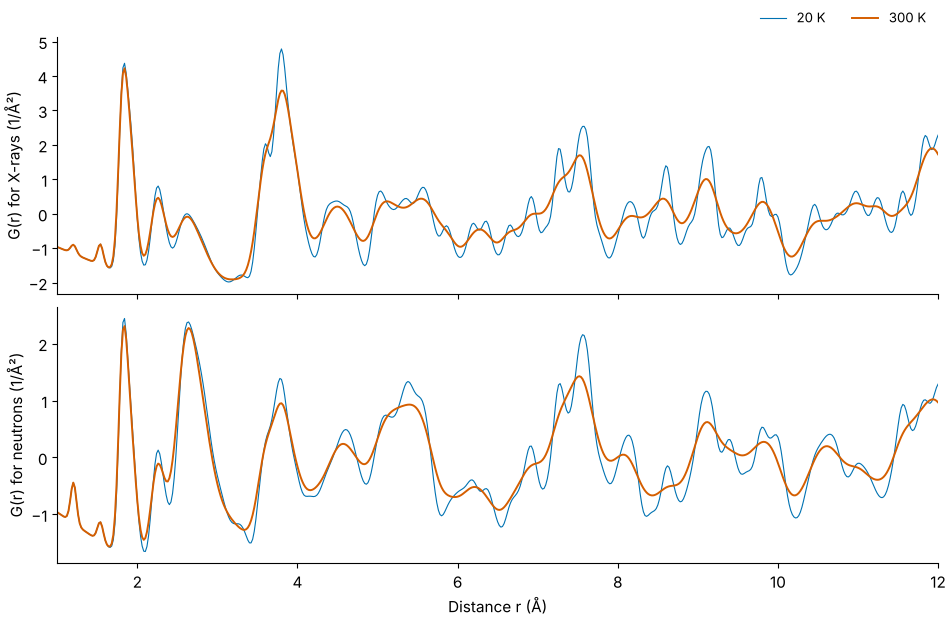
The reduced pair distribution function of S28 at 20 and 300 K, weighted for X-rays and for neutrons. The peaks' widths come from harmonic vibration alone, with no instrument's blur.

#### Kinetic energies and isotopes

An atom's kinetic energy K is half of its share of every mode's energy, and its mean force constant is its mass times its mean square angular frequency. K exceeds the classical 3kT/2 by an amount that, when hot, goes as the force constant over the mass, so among one element's sites the stiffest draws the heavy isotopes most. Modes too soft to count elsewhere are given their classical energy here. For a nominal isotope one unit heavier than the element's mean mass m, whether or not it has one, ln β = (K/kT − 3/2)/(m + 1), to first order in the mass. For the first site below at 300 K that is (58.065/25.852 − 1.5)/(16.00 + 1) = 43.89×10⁻³. Between two phases at equilibrium the difference of their 1000 ln β is the vibrational part of the fractionation, per thousand. In the heaviest elements the nucleus's size matters more.

| Element | Atoms | Nearest neighbour (Å) | K at 20 K (meV) | K at 300 K | K at 600 K | Force constant (N/m) | 1000 ln β at 300 K | At 600 K |
| --- | --- | --- | --- | --- | --- | --- | --- | --- |
| O | 1 | 1.204 | 33.619 | 58.065 | 91.021 | 416 | 43.89 | 15.32 |
| O | 1 | 1.204 | 32.112 | 57.855 | 90.936 | 414 | 43.41 | 15.22 |
| O | 1 | 1.539 | 40.401 | 57.210 | 88.584 | 304 | 41.94 | 12.55 |
| F | 1 | 1.798 | 31.185 | 49.187 | 83.208 | 176 | 20.13 | 5.47 |
| F | 1 | 1.784 | 29.786 | 48.614 | 82.893 | 166 | 19.02 | 5.16 |
| F | 1 | 1.814 | 31.201 | 48.971 | 83.060 | 171 | 19.72 | 5.32 |
| F | 1 | 1.902 | 28.966 | 47.310 | 82.084 | 139 | 16.50 | 4.38 |
| F | 1 | 1.937 | 27.901 | 46.012 | 81.322 | 115 | 13.99 | 3.64 |
| F | 1 | 1.948 | 29.461 | 47.042 | 81.896 | 133 | 15.98 | 4.20 |
| F | 1 | 1.816 | 29.736 | 48.184 | 82.616 | 157 | 18.19 | 4.89 |
| F | 1 | 1.921 | 27.314 | 46.109 | 81.401 | 118 | 14.18 | 3.72 |
| F | 1 | 2.223 | 26.605 | 45.408 | 80.993 | 105 | 12.82 | 3.32 |
| F | 1 | 1.915 | 28.456 | 46.664 | 81.697 | 127 | 15.25 | 4.00 |
| F | 1 | 1.811 | 30.917 | 48.647 | 82.858 | 164 | 19.09 | 5.13 |
| F | 1 | 1.799 | 29.515 | 48.222 | 82.646 | 158 | 18.27 | 4.92 |
| F | 1 | 1.826 | 27.759 | 46.927 | 81.899 | 134 | 15.76 | 4.20 |
| F | 1 | 1.845 | 28.182 | 46.908 | 81.859 | 132 | 15.73 | 4.16 |
| F | 1 | 1.841 | 28.314 | 47.032 | 81.936 | 135 | 15.96 | 4.24 |
| F | 1 | 1.865 | 27.299 | 46.681 | 81.760 | 130 | 15.29 | 4.07 |
| F | 1 | 1.877 | 31.533 | 48.929 | 82.994 | 168 | 19.64 | 5.26 |
| F | 1 | 1.851 | 30.121 | 47.928 | 82.413 | 150 | 17.70 | 4.70 |
| Ca | 1 | 2.228 | 22.344 | 43.706 | 80.099 | 163 | 4.64 | 1.20 |
| Ca | 1 | 2.214 | 20.808 | 43.013 | 79.732 | 140 | 3.99 | 1.02 |
| Ca | 1 | 2.222 | 20.821 | 43.013 | 79.731 | 140 | 3.99 | 1.02 |
| Cr | 1 | 1.865 | 32.060 | 48.948 | 82.969 | 457 | 7.42 | 1.98 |
| Cr | 1 | 1.539 | 36.856 | 53.718 | 86.043 | 739 | 10.90 | 3.10 |
| Ga | 1 | 1.784 | 24.916 | 45.938 | 81.383 | 434 | 3.92 | 1.05 |
| Ga | 1 | 1.826 | 23.656 | 44.980 | 80.825 | 368 | 3.39 | 0.89 |

### Limits

As a test, six supercells were drawn from the harmonic phonons' own distribution of displacements, with zero-point motion. This is the rms force that the harmonic constants miss in them, as a share of the whole, at the first of 100, 300 and 600 K where it passes 40%. The test's supercell is smaller than the phonons', and has harmonic constants of its own. A large share need not shift an element's mean frequency much.

| T (K) | All atoms of S28 | O | F | Ca | Cr | Ga |
| --- | --- | --- | --- | --- | --- | --- |
| 100 | 53% | 77% | 18% | 21% | 18% | 21% |

The motion is harmonic, so the peaks are symmetric. These values have no error bar of their own. The potential has no spins, so magnetic order, its heat capacity and its coupling to the lattice are left out. In S28 53% of the rms force at 100 K isn't harmonic, so its values at that temperature and above are rough. No separate long-range electric term is added to the phonons, so the splitting of longitudinal from transverse optical modes is missing at Γ and rough near it.

## Optical properties of Ca3Cr2Ga2O3F18 in polymorph S28

It is one ordered structure, in space group P1.

#### Set-up

The cell has 28 atoms, and these vectors in Å, which fix the axes x, y and z and all fractional coordinates: a₁ = (7.2154, 0.0033, 0.0203); a₂ = (-2.4027, 7.1025, 0.0174); a₃ = (-1.9695, -1.9619, 6.9938). The ground state is that of r²SCAN+rVV10 in VASP, at 600 eV on a 3×3×3 mesh, with 228 valence electrons. A Hubbard U − J of 2.2 eV on the d shell of Cr is added, as calculated in VASP for this composition, chosen within the range tried to match HSE06's moment, and the structure is kept as it was relaxed, without a U and with the relaxation's own spins. The spins were started in the lowest collinear order that a search with its own U found for this cell, but didn't keep to that. In μB, within spheres, the atoms that began with a moment ended with these: O -0.54, -0.62; Cr +2.01, +0.92. No other start was run here, so this need not be the lowest state.

```
       N       E                     dE             d eps       ncg     rms          rms(c)
DAV:   1     0.615656633958E+04    0.61566E+04   -0.10952E+05  8296   0.221E+03
DAV:   2     0.110890925520E+04   -0.50477E+04   -0.48771E+04 10700   0.114E+03
DAV:   3    -0.149928505374E+03   -0.12588E+04   -0.11772E+04 14432   0.578E+02
DAV:   4    -0.347298344779E+03   -0.19737E+03   -0.19231E+03 15904   0.272E+02
DAV:   5    -0.366066877010E+03   -0.18769E+02   -0.18369E+02 15904   0.926E+01
DAV:   6    -0.368562662940E+03   -0.24958E+01   -0.24526E+01 15840   0.305E+01    0.550E+01
DAV:   7    -0.245777895734E+03    0.12278E+03   -0.17168E+02 14224   0.873E+01    0.371E+01
DAV:   8    -0.246935980944E+03   -0.11581E+01   -0.15747E+02 15320   0.595E+01    0.407E+01
DAV:   9    -0.237159730793E+03    0.97763E+01   -0.50603E+01 14992   0.412E+01    0.281E+01
DAV:  10    -0.237391687577E+03   -0.23196E+00   -0.36142E+01 15312   0.303E+01    0.269E+01
DAV:  11    -0.236783615511E+03    0.60807E+00   -0.20589E+01 14952   0.207E+01    0.216E+01
DAV:  12    -0.236724214913E+03    0.59401E-01   -0.27920E+01 14688   0.160E+01    0.213E+01
DAV:  13    -0.236585803753E+03    0.13841E+00   -0.10767E+01 14920   0.111E+01    0.123E+01
DAV:  14    -0.236919552598E+03   -0.33375E+00   -0.66842E-01 14272   0.730E+00    0.113E+01
DAV:  15    -0.237370135453E+03   -0.45058E+00   -0.11829E+00 15096   0.226E+00    0.145E+01
DAV:  16    -0.237421367641E+03   -0.51232E-01   -0.87890E-02 12144   0.147E+00    0.147E+01
DAV:  17    -0.238074904180E+03   -0.65354E+00   -0.89831E-02 14584   0.188E+00    0.137E+01
DAV:  18    -0.240033323275E+03   -0.19584E+01   -0.22204E+00 14184   0.147E+01    0.510E+00
DAV:  19    -0.240160788843E+03   -0.12747E+00   -0.66596E-01 15216   0.567E+00    0.385E+00
DAV:  20    -0.240291892319E+03   -0.13110E+00   -0.13712E-01 14880   0.259E+00    0.326E+00
DAV:  21    -0.240387951639E+03   -0.96059E-01   -0.39813E-02 14808   0.247E+00    0.254E+00
DAV:  22    -0.240433528230E+03   -0.45577E-01   -0.45708E-02 14168   0.252E+00    0.189E+00
DAV:  23    -0.240460808165E+03   -0.27280E-01   -0.33286E-02 14656   0.232E+00    0.124E+00
DAV:  24    -0.240467593185E+03   -0.67850E-02   -0.21822E-02 14952   0.190E+00    0.750E-01
DAV:  25    -0.240466115330E+03    0.14779E-02   -0.71199E-03 15504   0.981E-01    0.622E-01
DAV:  26    -0.240461352023E+03    0.47633E-02   -0.28927E-03 15288   0.593E-01    0.717E-01
DAV:  27    -0.240459546572E+03    0.18055E-02   -0.15274E-03 14872   0.434E-01    0.636E-01
DAV:  28    -0.240458763651E+03    0.78292E-03   -0.81800E-04 15008   0.257E-01    0.571E-01
DAV:  29    -0.240458781469E+03   -0.17817E-04   -0.87993E-05 10824   0.702E-02    0.574E-01
DAV:  30    -0.240459150404E+03   -0.36893E-03   -0.30926E-05  9112   0.586E-02    0.548E-01
DAV:  31    -0.240458784643E+03    0.36576E-03   -0.34547E-04 12792   0.183E-01    0.466E-01
DAV:  32    -0.240456851062E+03    0.19336E-02   -0.12890E-03 14464   0.391E-01    0.348E-01
DAV:  33    -0.240455777084E+03    0.10740E-02   -0.61167E-04 14888   0.241E-01    0.304E-01
DAV:  34    -0.240454320146E+03    0.14569E-02   -0.37386E-04 11944   0.321E-01    0.261E-01
DAV:  35    -0.240452667658E+03    0.16525E-02   -0.15635E-03 14488   0.485E-01    0.203E-01
DAV:  36    -0.240451579318E+03    0.10883E-02   -0.18333E-03 14320   0.585E-01    0.161E-01
DAV:  37    -0.240451470720E+03    0.10860E-03   -0.81433E-04 15080   0.295E-01    0.147E-01
DAV:  38    -0.240451480809E+03   -0.10089E-04   -0.85105E-05 11784   0.980E-02    0.147E-01
DAV:  39    -0.240451490738E+03   -0.99283E-05   -0.30573E-05  8936   0.578E-02    0.140E-01
DAV:  40    -0.240451500625E+03   -0.98873E-05   -0.24746E-05  7960   0.636E-02    0.128E-01
DAV:  41    -0.240451494615E+03    0.60100E-05   -0.14291E-05  7000   0.444E-02
   1 F= -.24045149E+03 E0= -.24045149E+03  d E =-.869803E-35  mag=     1.9993
```

Its density was then held while many empty bands were found on other meshes. ε₂ is the sum of the squared dipoles of all the vertical transitions at each energy, integrated by tetrahedra, and ε₁ follows from it by the Kramers–Kronig relation. This treats electrons and holes as independent, so it has no excitons, no local fields and no transitions that need a phonon. These are the optical run's main settings.

```
ENCUT = 600
NBANDS = 228
ISMEAR = -5
SIGMA = 0.03
ISPIN = 2
LDAU = True
LDAUL = -1 -1 -1 2 -1
LDAUU = 0.0 0.0 0.0 2.2 0.0
METAGGA = R2SCAN
LUSE_VDW = True
BPARAM = 11.95
CPARAM = 0.0093
ICHARG = 11
LOPTICS = True
OMEGAMAX = 120
NEDOS = 12001
CSHIFT = 1e-06
```

#### Convergence

On the 3×2×2 mesh VASP's real part begins with the static tensor:

```
  frequency dependent      REAL DIELECTRIC FUNCTION (independent particle, no local field effects) density-density
     E(ev)        X           Y           Z          XY          YZ          ZX
    0.000000    2.401976    2.271563    2.498674   -0.037135   -0.059593    0.074133
```

On the 4×3×3 mesh VASP's real part begins with the static tensor:

```
  frequency dependent      REAL DIELECTRIC FUNCTION (independent particle, no local field effects) density-density
     E(ev)        X           Y           Z          XY          YZ          ZX
    0.000000    2.410471    2.284590    2.506903   -0.035056   -0.056081    0.070792
```

| Mesh | Distinct points | Bands | Complete to (eV) | Least direct gap (eV) | ε₁(0) along x | Along y | Along z | Mean |
| --- | --- | --- | --- | --- | --- | --- | --- | --- |
| 3×2×2 | 8 | 232 | 27.93 | 2.019 | 2.402 | 2.272 | 2.499 | 2.391 |
| 4×3×3 | 19 | 240 | 28.9 | 2.013 | 2.410 | 2.285 | 2.507 | 2.401 |

A run is complete up to its top band's lowest level, measured from the valence top. VASP rounds the number of bands up to suit its processors, so two meshes can have unlike numbers. The finer mesh is the one used from here on. As a check, the static limit was also summed directly from the dipoles at the mesh's points, as ε = 1 + (8π e²/V) Σ w r²/ΔE, where r² is the squared dipole as a mean over x, y and z, with e² = 14.400 eV Å, V = 359.09 Å³ and w each point's weight with its spins. That gives 2.391, against 2.401 from VASP. Up to 25 eV, where both runs are complete, this sum is 2.224 on the coarser mesh and 2.224 on the finer. The table shows how this sum and the oscillator strengths build up with the transitions' energy.

| Up to (eV) | ε₁(0) so far | Electrons' worth of strength |
| --- | --- | --- |
| 3 | 1.005 | 0.01 |
| 4 | 1.044 | 0.14 |
| 5 | 1.112 | 0.49 |
| 6 | 1.178 | 1.01 |
| 7 | 1.260 | 1.93 |
| 8 | 1.393 | 3.90 |
| 9 | 1.526 | 6.38 |
| 10 | 1.599 | 8.08 |
| 12 | 1.746 | 12.83 |
| 14 | 1.868 | 18.11 |
| 16 | 1.952 | 23.04 |
| 18 | 2.019 | 28.10 |
| 20 | 2.084 | 34.25 |
| 22 | 2.149 | 41.69 |
| 24 | 2.202 | 48.97 |
| 26 | 2.243 | 55.61 |
| 28 | 2.303 | 67.15 |
| 30 | 2.353 | 77.96 |
| all | 2.391 | 92.21 |

A complete set of bands would give about the cell's 228 electrons, so 136 are missing, all in transitions above 28.9 eV. One electron's strength at the energy ΔE adds (4π e² ħ²/mV)/ΔE² = 3.84 eV²/ΔE² to the static permittivity. So the permittivity here is too low, by at most 136 × 3.84/28.9² = 0.62, and by less as far as those transitions lie higher.

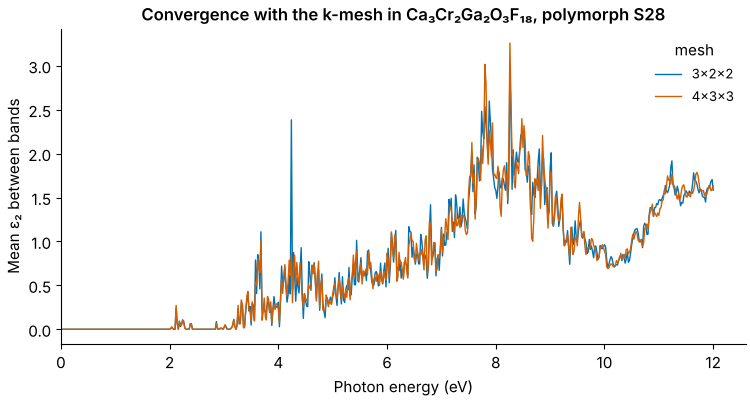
The mean ε₂ of transitions between bands on each k-mesh, as calculated, with no shift and no further smoothing.

#### The gap

The band edges were sought on the finer mesh and in a further run at the held density, at Γ and at the points where the band edges lay without a U. These are VASP's levels in eV round the gap, where the edges and the least direct gap lie.

```
 spin component 1
 k-point     2 :      -0.5000    0.0000    0.5000
  band No.  band energies     occupation
    114       0.4665      1.00000
    115       0.5742      1.00000
    116       2.5880      0.00000
    117       2.7467      0.00000
 spin component 1
 k-point     1 :       0.5000    0.0000    0.0000
  band No.  band energies     occupation
    114       0.4597      1.00000
    115       0.5722      1.00000
    116       2.5853      0.00000
    117       2.7477      0.00000
```

So r²SCAN+rVV10+U has the valence top at (-0.5, 0, 0.5), spin 1 and the conduction bottom at (0.5, 0, 0), spin 1, and its gap is 2.5853 − 0.5742 = 2.011 eV. The least direct gap is 2.013 eV, at (0.5, 0, 0), spin 1.

A semilocal functional tends to make gaps too narrow, so the levels were calculated again in the hybrid HSE06, with no U. A gap needs fewer k-points than a spectrum does. It was run at 500 eV on a 2×2×2 mesh, with the points where the band edges lay without a U added at no weight where the mesh lacks them. r²SCAN+U was run first with the same settings and no rVV10, to give the starting orbitals and a gap to compare with.

```
 spin component 1
 k-point     1 :       0.0000    0.0000    0.0000
  band No.  band energies     occupation
    116       0.4630      1.00000
    117       0.5516      1.00000
    118       2.6034      0.00000
    119       2.7467      0.00000
 k-point     2 :       0.5000    0.0000    0.0000
  band No.  band energies     occupation
    116       0.4744      1.00000
    117       0.5705      1.00000
    118       2.5919      0.00000
    119       2.7487      0.00000
 k-point     3 :       0.0000    0.5000    0.0000
  band No.  band energies     occupation
    116       0.4670      1.00000
    117       0.5286      1.00000
    118       2.5965      0.00000
    119       2.7463      0.00000
 k-point     4 :       0.5000    0.5000    0.0000
  band No.  band energies     occupation
    116       0.4757      1.00000
    117       0.5409      1.00000
    118       2.6042      0.00000
    119       2.7449      0.00000
 k-point     5 :       0.0000    0.0000    0.5000
  band No.  band energies     occupation
    116       0.4669      1.00000
    117       0.5499      1.00000
    118       2.5998      0.00000
    119       2.7463      0.00000
 k-point     6 :       0.5000    0.0000    0.5000
  band No.  band energies     occupation
    116       0.4651      1.00000
    117       0.5743      1.00000
    118       2.5948      0.00000
    119       2.7497      0.00000
 k-point     7 :       0.0000    0.5000    0.5000
  band No.  band energies     occupation
    116       0.4671      1.00000
    117       0.5266      1.00000
    118       2.5957      0.00000
    119       2.7490      0.00000
 k-point     8 :       0.5000    0.5000    0.5000
  band No.  band energies     occupation
    116       0.4665      1.00000
    117       0.5429      1.00000
    118       2.6050      0.00000
    119       2.7518      0.00000
 spin component 2
 k-point     1 :       0.0000    0.0000    0.0000
  band No.  band energies     occupation
    110      -0.6379      1.00000
    111      -0.6071      1.00000
    112       3.4961      0.00000
    113       3.5759      0.00000
 k-point     2 :       0.5000    0.0000    0.0000
  band No.  band energies     occupation
    110      -0.6489      1.00000
    111      -0.5815      1.00000
    112       3.4992      0.00000
    113       3.5789      0.00000
 k-point     3 :       0.0000    0.5000    0.0000
  band No.  band energies     occupation
    110      -0.6121      1.00000
    111      -0.5781      1.00000
    112       3.4831      0.00000
    113       3.5548      0.00000
 k-point     4 :       0.5000    0.5000    0.0000
  band No.  band energies     occupation
    110      -0.6069      1.00000
    111      -0.5682      1.00000
    112       3.4791      0.00000
    113       3.5720      0.00000
 k-point     5 :       0.0000    0.0000    0.5000
  band No.  band energies     occupation
    110      -0.6591      1.00000
    111      -0.5694      1.00000
    112       3.4811      0.00000
    113       3.5857      0.00000
 k-point     6 :       0.5000    0.0000    0.5000
  band No.  band energies     occupation
    110      -0.6524      1.00000
    111      -0.5717      1.00000
    112       3.4927      0.00000
    113       3.5877      0.00000
 k-point     7 :       0.0000    0.5000    0.5000
  band No.  band energies     occupation
    110      -0.6083      1.00000
    111      -0.5603      1.00000
    112       3.4742      0.00000
    113       3.5638      0.00000
 k-point     8 :       0.5000    0.5000    0.5000
  band No.  band energies     occupation
    110      -0.6191      1.00000
    111      -0.5524      1.00000
    112       3.4714      0.00000
    113       3.5848      0.00000
```

Its gap is 2.5919 − 0.5743 = 2.018 eV, and its least direct gap among these few points 2.021 eV. The hybrid then took these settings and cycles.

```
ENCUT = 500
NBANDS = 124
ISPIN = 2
GGA = PE
LHFCALC = True
HFSCREEN = 0.20787
PRECFOCK = Fast
```

```
       N       E                     dE             d eps       ncg     rms          rms(c)
DAV:   1    -0.218886117058E+03   -0.21889E+03   -0.24129E+00  7092   0.204E+01    0.212E+00
DAV:   2    -0.218941631271E+03   -0.55514E-01   -0.57081E-01  6940   0.923E+00    0.214E+00
DAV:   3    -0.218949415451E+03   -0.77842E-02   -0.10854E-01  7776   0.297E+00    0.191E+00
DAV:   4    -0.218949372451E+03    0.43001E-04   -0.18658E-02  6080   0.147E+00    0.151E+00
DAV:   5    -0.218949133884E+03    0.23857E-03   -0.47142E-03  4932   0.844E-01    0.118E+00
DAV:   6    -0.218948676830E+03    0.45705E-03   -0.11580E-03  3012   0.567E-01    0.900E-01
DAV:   7    -0.218948497168E+03    0.17966E-03   -0.78201E-04  2384   0.393E-01
   1 F= -.21894850E+03 E0= -.21894850E+03  d E =-.842206E-21  mag=     6.0000
```

These are its levels at every point that was run.

```
 spin component 1
 k-point     1 :       0.0000    0.0000    0.0000
  band No.  band energies     occupation
    116      -0.2657      1.00000
    117      -0.1845      1.00000
    118       3.0956      0.00000
    119       3.2328      0.00000
 k-point     2 :       0.5000    0.0000    0.0000
  band No.  band energies     occupation
    116      -0.2656      1.00000
    117      -0.1680      1.00000
    118       3.0838      0.00000
    119       3.2345      0.00000
 k-point     3 :       0.0000    0.5000    0.0000
  band No.  band energies     occupation
    116      -0.2624      1.00000
    117      -0.2031      1.00000
    118       3.0878      0.00000
    119       3.2307      0.00000
 k-point     4 :       0.5000    0.5000    0.0000
  band No.  band energies     occupation
    116      -0.2640      1.00000
    117      -0.1923      1.00000
    118       3.0959      0.00000
    119       3.2299      0.00000
 k-point     5 :       0.0000    0.0000    0.5000
  band No.  band energies     occupation
    116      -0.2634      1.00000
    117      -0.1860      1.00000
    118       3.0915      0.00000
    119       3.2318      0.00000
 k-point     6 :       0.5000    0.0000    0.5000
  band No.  band energies     occupation
    116      -0.2648      1.00000
    117      -0.1653      1.00000
    118       3.0861      0.00000
    119       3.2350      0.00000
 k-point     7 :       0.0000    0.5000    0.5000
  band No.  band energies     occupation
    116      -0.2635      1.00000
    117      -0.2050      1.00000
    118       3.0870      0.00000
    119       3.2338      0.00000
 k-point     8 :       0.5000    0.5000    0.5000
  band No.  band energies     occupation
    116      -0.2626      1.00000
    117      -0.1901      1.00000
    118       3.0961      0.00000
    119       3.2360      0.00000
 spin component 2
 k-point     1 :       0.0000    0.0000    0.0000
  band No.  band energies     occupation
    110      -1.7153      1.00000
    111      -1.6966      1.00000
    112       3.9430      0.00000
    113       4.0884      0.00000
 k-point     2 :       0.5000    0.0000    0.0000
  band No.  band energies     occupation
    110      -1.7271      1.00000
    111      -1.6672      1.00000
    112       3.9357      0.00000
    113       4.0900      0.00000
 k-point     3 :       0.0000    0.5000    0.0000
  band No.  band energies     occupation
    110      -1.7034      1.00000
    111      -1.6562      1.00000
    112       3.9333      0.00000
    113       4.0584      0.00000
 k-point     4 :       0.5000    0.5000    0.0000
  band No.  band energies     occupation
    110      -1.6960      1.00000
    111      -1.6453      1.00000
    112       3.9360      0.00000
    113       4.0600      0.00000
 k-point     5 :       0.0000    0.0000    0.5000
  band No.  band energies     occupation
    110      -1.7338      1.00000
    111      -1.6599      1.00000
    112       3.9395      0.00000
    113       4.0825      0.00000
 k-point     6 :       0.5000    0.0000    0.5000
  band No.  band energies     occupation
    110      -1.7303      1.00000
    111      -1.6577      1.00000
    112       3.9407      0.00000
    113       4.0837      0.00000
 k-point     7 :       0.0000    0.5000    0.5000
  band No.  band energies     occupation
    110      -1.6873      1.00000
    111      -1.6482      1.00000
    112       3.9341      0.00000
    113       4.0456      0.00000
 k-point     8 :       0.5000    0.5000    0.5000
  band No.  band energies     occupation
    110      -1.7035      1.00000
    111      -1.6331      1.00000
    112       3.9395      0.00000
    113       4.0529      0.00000
```

The valence top lies at (0.5, 0, 0.5) in spin 1 and the conduction bottom at (0.5, 0, 0) in spin 1, so the gap is 3.0838 − (-0.1653) = 3.249 eV. Among these points the least direct gap is 3.251 eV, at (0.5, 0, 0.5). At the same settings the hybrid thus changes the gap by +1.232 eV. Those settings, with no rVV10, a lower cutoff and fewer points, take the gap from r²SCAN+rVV10+U's 2.011 to 2.018 eV, which no error bar here covers. Against the gap of the spectrum's own bands, HSE06's lies 3.2491 − 2.0111 = 1.2380 eV higher. Moving all their empty levels up by that puts their least direct gap at 2.013 + 1.238 = 3.25 eV.

These are the gaps within each spin, from the levels of those two runs.

| Spin | r²SCAN+U (eV) | HSE06 (eV) | Change |
| --- | --- | --- | --- |
| 1 | 2.018 | 3.249 | +1.231 |
| 2 | 4.024 | 5.567 | +1.543 |

So one shift doesn't suit every transition. The table of error bars also has the values with all of them moved by 1.543 eV, which shows what that could do to the permittivity and index, and doesn't apply to the edge.

For an error bar both were run again on a 1×1×1 mesh. First r²SCAN+U, then HSE06:

```
 spin component 1
 k-point     2 :      -0.5000    0.0000    0.5000
  band No.  band energies     occupation
    116       0.4941      1.00000
    117       0.6041      1.00000
    118       2.5925      0.00000
    119       2.7517      0.00000
```

```
 spin component 1
 k-point     2 :      -0.5000    0.0000    0.5000
  band No.  band energies     occupation
    116      -0.1856      1.00000
    117      -0.0906      1.00000
    118       3.0881      0.00000
    119       3.2426      0.00000
```

Here the gaps are 2.5925 − 0.6041 = 1.988 eV and 3.0881 − (-0.0906) = 3.179 eV, so the hybrid's change is +1.190 eV. HSE06's gaps on the two meshes differ by |3.2491 − 3.1787| = 0.0704 eV.

Spin–orbit coupling was left out, since without a U no p, d or f shell of arsenic or a heavier element makes up 5% of either band edge.

#### Which transitions are allowed

A transition's oscillator strength along an axis is f = ΔE |r|² / (ħ²/2m), with r the dipole between its two states, read from VASP's file WAVEDER. It is added up over degenerate levels, for one spin. ħ²/2m is 3.810 eV Å². Here and below, physical constants are CODATA's. V1 is the highest filled band and C1 the lowest empty one. Here a transition counts as allowed if f reaches 0.05 along some axis, as forbidden if it stays under 0.001, and as weak in between. These are the lowest at the points of the further run, among those from at most the 11 highest filled bands to at most the 7 lowest empty ones, with r²SCAN+rVV10+U's own energies.

At (0.5, 0, 0):

| ΔE (eV) | Spin | From | To | r² along x, y, z (Å²) | f along x | f along y | f along z | Kind |
| --- | --- | --- | --- | --- | --- | --- | --- | --- |
| 2.013 | 1 | V1 (Cr d 69% and F p 30%) | C1 (Cr d 64% and O p 28%) | 0.0005, 0.0008, 0.0000 | 0.0003 | 0.0004 | 0.0000 | forbidden |
| 2.126 | 1 | V2 (Cr d 72% and F p 27%) | C1 (Cr d 64% and O p 28%) | 0.0041, 0.0040, 0.0022 | 0.0023 | 0.0022 | 0.0012 | weak |
| 2.175 | 1 | V1 (Cr d 69% and F p 30%) | C2 (Cr d 64% and O p 26%) | 0.0014, 0.0015, 0.0009 | 0.0008 | 0.0009 | 0.0005 | forbidden |
| 2.208 | 1 | V3 (Cr d 68% and F p 31%) | C1 (Cr d 64% and O p 28%) | 0.0003, 0.0001, 0.0063 | 0.0002 | 0.0000 | 0.0037 | weak |
| 2.288 | 1 | V2 (Cr d 72% and F p 27%) | C2 (Cr d 64% and O p 26%) | 0.0002, 0.0000, 0.0001 | 0.0001 | 0.0000 | 0.0001 | forbidden |
| 2.371 | 1 | V3 (Cr d 68% and F p 31%) | C2 (Cr d 64% and O p 26%) | 0.0059, 0.0005, 0.0032 | 0.0037 | 0.0003 | 0.0020 | weak |
| 2.857 | 1 | V4 (Cr d 52% and F p 48%) | C1 (Cr d 64% and O p 28%) | 0.0013, 0.0010, 0.0006 | 0.0010 | 0.0007 | 0.0004 | weak |
| 2.922 | 1 | V1 (Cr d 69% and F p 30%) | C3 (O p 95%) | 0.0004, 0.0000, 0.0002 | 0.0003 | 0.0000 | 0.0002 | forbidden |
| 3.019 | 1 | V4 (Cr d 52% and F p 48%) | C2 (Cr d 64% and O p 26%) | 0.0001, 0.0017, 0.0001 | 0.0001 | 0.0014 | 0.0001 | weak |
| 3.034 | 1 | V2 (Cr d 72% and F p 27%) | C3 (O p 95%) | 0.0016, 0.0001, 0.0004 | 0.0013 | 0.0001 | 0.0003 | weak |
| 3.117 | 1 | V3 (Cr d 68% and F p 31%) | C3 (O p 95%) | 0.0007, 0.0016, 0.0014 | 0.0006 | 0.0013 | 0.0011 | weak |
| 3.132 | 1 | V1 (Cr d 69% and F p 30%) | C4 (O p 94%) | 0.0003, 0.0000, 0.0004 | 0.0002 | 0.0000 | 0.0003 | forbidden |

At (-0.5, 0, 0.5):

| ΔE (eV) | Spin | From | To | r² along x, y, z (Å²) | f along x | f along y | f along z | Kind |
| --- | --- | --- | --- | --- | --- | --- | --- | --- |
| 2.014 | 1 | V1 (Cr d 69% and F p 30%) | C1 (Cr d 64% and O p 27%) | 0.0000, 0.0000, 0.0008 | 0.0000 | 0.0000 | 0.0004 | forbidden |
| 2.122 | 1 | V2 (Cr d 72% and F p 27%) | C1 (Cr d 64% and O p 27%) | 0.0010, 0.0015, 0.0113 | 0.0006 | 0.0008 | 0.0063 | weak |
| 2.173 | 1 | V1 (Cr d 69% and F p 30%) | C2 (Cr d 64% and O p 26%) | 0.0033, 0.0012, 0.0035 | 0.0019 | 0.0007 | 0.0020 | weak |
| 2.220 | 1 | V3 (Cr d 68% and F p 31%) | C1 (Cr d 64% and O p 27%) | 0.0037, 0.0009, 0.0073 | 0.0022 | 0.0005 | 0.0042 | weak |
| 2.280 | 1 | V2 (Cr d 72% and F p 27%) | C2 (Cr d 64% and O p 26%) | 0.0000, 0.0000, 0.0007 | 0.0000 | 0.0000 | 0.0004 | forbidden |
| 2.378 | 1 | V3 (Cr d 68% and F p 31%) | C2 (Cr d 64% and O p 26%) | 0.0002, 0.0003, 0.0000 | 0.0001 | 0.0002 | 0.0000 | forbidden |
| 2.867 | 1 | V4 (Cr d 53% and F p 47%) | C1 (Cr d 64% and O p 27%) | 0.0013, 0.0014, 0.0000 | 0.0009 | 0.0010 | 0.0000 | weak |
| 2.922 | 1 | V1 (Cr d 69% and F p 30%) | C3 (O p 94%) | 0.0011, 0.0000, 0.0002 | 0.0009 | 0.0000 | 0.0001 | forbidden |
| 3.026 | 1 | V4 (Cr d 53% and F p 47%) | C2 (Cr d 64% and O p 26%) | 0.0000, 0.0007, 0.0000 | 0.0000 | 0.0006 | 0.0000 | forbidden |
| 3.030 | 1 | V2 (Cr d 72% and F p 27%) | C3 (O p 94%) | 0.0018, 0.0000, 0.0000 | 0.0014 | 0.0000 | 0.0000 | weak |
| 3.128 | 1 | V3 (Cr d 68% and F p 31%) | C3 (O p 94%) | 0.0006, 0.0000, 0.0003 | 0.0005 | 0.0000 | 0.0002 | forbidden |
| 3.139 | 1 | V1 (Cr d 69% and F p 30%) | C4 (O p 95%) | 0.0002, 0.0000, 0.0002 | 0.0002 | 0.0000 | 0.0001 | forbidden |

At (0, -0.5, 0):

| ΔE (eV) | Spin | From | To | r² along x, y, z (Å²) | f along x | f along y | f along z | Kind |
| --- | --- | --- | --- | --- | --- | --- | --- | --- |
| 2.055 | 1 | V1 (Cr d 71% and F p 28%) | C1 (Cr d 64% and O p 28%) | 0.0001, 0.0000, 0.0001 | 0.0000 | 0.0000 | 0.0001 | forbidden |
| 2.117 | 1 | V2 (Cr d 71% and F p 28%) | C1 (Cr d 64% and O p 28%) | 0.0094, 0.0021, 0.0019 | 0.0053 | 0.0011 | 0.0010 | weak |
| 2.197 | 1 | V1 (Cr d 71% and F p 28%) | C2 (Cr d 64% and O p 27%) | 0.0000, 0.0029, 0.0002 | 0.0000 | 0.0016 | 0.0001 | weak |
| 2.259 | 1 | V2 (Cr d 71% and F p 28%) | C2 (Cr d 64% and O p 27%) | 0.0009, 0.0001, 0.0003 | 0.0005 | 0.0001 | 0.0002 | forbidden |
| 2.268 | 1 | V3 (Cr d 72% and F p 28%) | C1 (Cr d 64% and O p 28%) | 0.0036, 0.0002, 0.0147 | 0.0021 | 0.0001 | 0.0088 | weak |
| 2.410 | 1 | V3 (Cr d 72% and F p 28%) | C2 (Cr d 64% and O p 27%) | 0.0000, 0.0002, 0.0000 | 0.0000 | 0.0001 | 0.0000 | forbidden |
| 2.870 | 1 | V4 (Cr d 51% and F p 48%) | C1 (Cr d 64% and O p 28%) | 0.0018, 0.0000, 0.0013 | 0.0014 | 0.0000 | 0.0009 | weak |
| 2.955 | 1 | V1 (Cr d 71% and F p 28%) | C3 (O p 94%) | 0.0000, 0.0000, 0.0016 | 0.0000 | 0.0000 | 0.0012 | weak |
| 3.013 | 1 | V4 (Cr d 51% and F p 48%) | C2 (Cr d 64% and O p 27%) | 0.0018, 0.0004, 0.0001 | 0.0014 | 0.0003 | 0.0001 | weak |
| 3.017 | 1 | V2 (Cr d 71% and F p 28%) | C3 (O p 94%) | 0.0002, 0.0001, 0.0002 | 0.0002 | 0.0001 | 0.0001 | forbidden |
| 3.169 | 1 | V3 (Cr d 72% and F p 28%) | C3 (O p 94%) | 0.0006, 0.0007, 0.0008 | 0.0005 | 0.0006 | 0.0007 | forbidden |
| 3.184 | 1 | V1 (Cr d 71% and F p 28%) | C4 (O p 94%) | 0.0001, 0.0000, 0.0001 | 0.0001 | 0.0000 | 0.0001 | forbidden |

At Γ:

| ΔE (eV) | Spin | From | To | r² along x, y, z (Å²) | f along x | f along y | f along z | Kind |
| --- | --- | --- | --- | --- | --- | --- | --- | --- |
| 2.041 | 1 | V1 (Cr d 70% and F p 29%) | C1 (Cr d 64% and O p 28%) | 0.0001, 0.0001, 0.0008 | 0.0001 | 0.0001 | 0.0004 | forbidden |
| 2.129 | 1 | V2 (Cr d 72% and F p 27%) | C1 (Cr d 64% and O p 28%) | 0.0081, 0.0026, 0.0031 | 0.0045 | 0.0014 | 0.0017 | weak |
| 2.193 | 1 | V1 (Cr d 70% and F p 29%) | C2 (Cr d 64% and O p 26%) | 0.0004, 0.0002, 0.0088 | 0.0002 | 0.0001 | 0.0051 | weak |
| 2.228 | 1 | V3 (Cr d 68% and F p 31%) | C1 (Cr d 64% and O p 28%) | 0.0029, 0.0011, 0.0097 | 0.0017 | 0.0007 | 0.0057 | weak |
| 2.281 | 1 | V2 (Cr d 72% and F p 27%) | C2 (Cr d 64% and O p 26%) | 0.0010, 0.0000, 0.0000 | 0.0006 | 0.0000 | 0.0000 | forbidden |
| 2.380 | 1 | V3 (Cr d 68% and F p 31%) | C2 (Cr d 64% and O p 26%) | 0.0000, 0.0002, 0.0007 | 0.0000 | 0.0001 | 0.0005 | forbidden |
| 2.869 | 1 | V4 (Cr d 50% and F p 49%) | C1 (Cr d 64% and O p 28%) | 0.0023, 0.0015, 0.0017 | 0.0017 | 0.0011 | 0.0013 | weak |
| 2.938 | 1 | V1 (Cr d 70% and F p 29%) | C3 (O p 95%) | 0.0000, 0.0000, 0.0007 | 0.0000 | 0.0000 | 0.0005 | forbidden |
| 3.021 | 1 | V4 (Cr d 50% and F p 49%) | C2 (Cr d 64% and O p 26%) | 0.0018, 0.0022, 0.0000 | 0.0014 | 0.0017 | 0.0000 | weak |
| 3.026 | 1 | V2 (Cr d 72% and F p 27%) | C3 (O p 95%) | 0.0001, 0.0001, 0.0002 | 0.0001 | 0.0001 | 0.0001 | forbidden |
| 3.125 | 1 | V3 (Cr d 68% and F p 31%) | C3 (O p 95%) | 0.0003, 0.0002, 0.0007 | 0.0003 | 0.0002 | 0.0006 | forbidden |
| 3.147 | 1 | V1 (Cr d 70% and F p 29%) | C4 (O p 94%) | 0.0001, 0.0002, 0.0003 | 0.0001 | 0.0002 | 0.0002 | forbidden |

The lowest transition, at (0.5, 0, 0), goes from Cr d 69% and F p 30% to Cr d 64% and O p 28%. It is forbidden. None of the transitions listed is allowed.

#### The spectrum

These are rows of VASP's imaginary part, every 0.1 eV and then every 0.5, on the 4×3×3 mesh, from just under the gap, before any shift.

```
  frequency dependent IMAGINARY DIELECTRIC FUNCTION (independent particle, no local field effects) density-density
     E(ev)      X         Y         Z        XY        YZ        ZX
    1.800000    0.000000    0.000000    0.000000    0.000000    0.000000    0.000000
    1.900000    0.000000    0.000000    0.000000    0.000000    0.000000    0.000000
    2.000000    0.000000    0.000000    0.000000    0.000000    0.000000    0.000000
    2.100000    0.000000    0.000000    0.000000    0.000000    0.000000    0.000000
    2.200000    0.000491    0.003353    0.011754    0.000341    0.003176    0.001648
    2.300000    0.000000    0.000000    0.000000    0.000000    0.000000    0.000000
    2.400000    0.119828    0.030152    0.105813   -0.052048   -0.048997    0.106467
    2.500000    0.000000    0.000000    0.000000    0.000000    0.000000    0.000000
    2.600000    0.000000    0.000000    0.000000    0.000000    0.000000    0.000000
    2.700000    0.000000    0.000000    0.000000    0.000000    0.000000    0.000000
    2.800000    0.000000    0.000000    0.000000    0.000000    0.000000    0.000000
    2.900000    0.000000    0.000000    0.000000    0.000000    0.000000    0.000000
    3.000000    0.003982    0.018649    0.001859    0.001716    0.001428    0.000180
    3.100000    0.000000    0.000000    0.000000    0.000000    0.000000    0.000000
    3.200000    0.018617    0.004299    0.004277    0.005492   -0.003164   -0.003767
    3.300000    0.004217    0.004545    0.119520   -0.001045    0.002652    0.013523
    3.400000    0.311363    0.690972    0.099940   -0.217421   -0.036781    0.109902
    3.500000    0.067464    0.020328    0.123121    0.026286    0.006497    0.059942
    3.600000    0.268329    0.055217    0.575255    0.066211    0.094721    0.335250
    3.700000    0.021491    0.007304    0.163670    0.010702    0.033253    0.054754
    3.800000    0.215644    0.180932    0.848609   -0.087384   -0.202038    0.211875
    3.900000    0.161481    0.080842    0.568885   -0.056191   -0.062808    0.159444
    4.000000    0.375904    0.159363    0.325651   -0.184301   -0.093700    0.200467
    4.100000    0.395914    0.225396    1.156917   -0.108913   -0.277218    0.448728
    4.200000    0.653026    0.795835    1.798572   -0.421401   -0.918260    0.456385
    4.300000    0.521669    0.530875    1.465613   -0.185810   -0.636268    0.417695
    4.400000    0.411453    0.473487    1.872419    0.057704   -0.095799    0.575065
    4.500000    0.268620    0.215522    0.343001   -0.060498   -0.003860    0.060048
    4.600000    0.543797    0.293347    0.458777   -0.095020   -0.037879    0.144565
    4.700000    0.288539    0.274440    0.292776   -0.029825   -0.062224    0.087280
    4.800000    0.739696    0.475476    0.803117   -0.090563   -0.061671   -0.062727
    4.900000    0.276540    0.279061    0.448805   -0.009721    0.029492    0.099384
    5.000000    0.542322    0.265997    0.359220    0.022154   -0.069478   -0.084922
    5.100000    0.545164    0.422021    0.448351   -0.166857   -0.057621   -0.049720
    5.200000    0.342715    0.342235    0.649419   -0.060702   -0.137018    0.183952
    5.300000    0.710048    0.423614    0.674101   -0.054858   -0.140057   -0.009671
    5.400000    0.310488    0.457414    0.964301   -0.099889   -0.358009    0.151478
    5.500000    0.571991    0.475135    0.816847   -0.045634   -0.160256    0.028671
    5.600000    0.719467    0.324088    0.743172   -0.010727   -0.081566    0.058800
    5.700000    1.139726    0.424435    0.842715   -0.341523   -0.191757    0.474369
    5.800000    0.593607    0.337524    0.731703   -0.010488   -0.088060    0.142132
    5.900000    0.542492    0.523011    0.646549   -0.121571    0.201531    0.070660
    6.000000    0.666834    1.251155    0.867596    0.043223   -0.109208    0.035295
    6.100000    0.844772    0.540453    1.384787   -0.184714   -0.415932    0.535117
    6.200000    0.676700    0.523894    0.634324   -0.205099    0.062300   -0.067944
    6.300000    0.448127    0.384745    0.628630   -0.056063   -0.083196   -0.003521
    6.400000    0.799856    0.793085    1.294392    0.002905   -0.044495    0.039804
    6.500000    0.790240    0.671231    0.982592   -0.007519   -0.073059    0.171616
    6.600000    0.781889    0.883518    0.875133    0.130731   -0.187212    0.262546
    6.700000    1.036853    0.836126    1.177859    0.274805   -0.153313    0.302436
    6.800000    1.655269    0.815512    1.179354    0.326850    0.046431    0.334883
    6.900000    0.663532    0.511146    0.685230    0.005227   -0.052030    0.217257
    7.000000    1.426207    0.754429    1.530221   -0.212668   -0.084313    0.457371
    7.100000    1.250456    0.851416    1.270102   -0.196963   -0.187459    0.372062
    7.200000    1.521023    0.882948    1.566521    0.079291    0.054132    0.181161
    7.300000    1.044603    1.049736    1.569699   -0.137997   -0.145418    0.061549
    7.400000    1.248797    1.428162    1.143322   -0.006182    0.120689    0.051821
    7.500000    1.514550    1.293597    1.878720    0.036459   -0.220674    0.177649
    7.600000    1.912674    1.271940    2.660824    0.156606   -0.067490   -0.004596
    7.700000    1.982943    1.279693    2.426631   -0.079261   -0.381034    0.053999
    7.800000    4.701531    1.452226    2.995890    0.350960   -0.451632   -2.441824
    7.900000    2.472148    1.440698    2.120570   -0.033056   -0.386249   -0.445087
    8.000000    2.001593    1.541198    1.543294   -0.169918   -0.210393    0.007777
    8.100000    1.060080    0.966337    1.498459   -0.222644    0.196835   -0.223873
    8.200000    1.589764    2.269405    1.587034   -0.589908    0.612750   -0.431997
    8.300000    2.189960    1.658640    1.605541    0.097198    0.362995   -0.520397
    8.400000    2.140405    1.983961    1.520205    0.106240   -0.108876    0.003880
    8.500000    2.031629    1.378786    1.879328    0.204120   -0.276412    0.042357
    8.600000    2.429754    2.339446    1.356950    0.695114   -0.300774   -0.322933
    8.700000    1.342973    0.984076    1.379873   -0.174064   -0.153357    0.329080
    8.800000    2.346641    1.952656    1.836940   -0.126634   -0.655865    0.554276
    8.900000    1.725395    2.047538    1.405026    0.432260   -0.508413   -0.135586
    9.000000    2.233521    1.558368    1.719146   -0.060161    0.190637   -0.359661
    9.100000    1.949975    1.202278    1.544486   -0.037165    0.271629   -0.180232
    9.200000    1.626488    1.160360    1.754222   -0.032752    0.517368    0.087578
    9.300000    1.104888    0.859967    1.166001    0.022948    0.116275    0.263374
    9.400000    0.913111    1.105260    1.042180   -0.163284    0.124255   -0.137431
    9.500000    0.994245    0.969857    0.778542    0.009446   -0.033785   -0.040515
    9.600000    1.212000    0.884290    1.105924    0.047462   -0.118776   -0.025241
    9.700000    0.941779    0.898500    1.002012    0.018338   -0.042893    0.008786
    9.800000    1.084902    0.887533    0.979300    0.318650   -0.007975   -0.026148
    9.900000    0.949159    0.764375    0.719295    0.040154    0.010078   -0.010450
   10.000000    1.017146    0.799149    0.844763    0.142586   -0.042346   -0.054007
   10.100000    0.783475    0.588783    0.821054    0.096760    0.063854   -0.063252
   10.200000    0.715375    0.675708    0.773963    0.012702    0.119384   -0.032872
   10.300000    0.968986    0.811236    0.881173    0.035134    0.056077   -0.028081
   10.400000    0.930994    0.855755    0.966474   -0.054759   -0.039563   -0.003696
   10.500000    1.081036    0.873123    1.105848   -0.137839   -0.006534   -0.064438
   10.600000    0.968109    1.057469    1.300566   -0.023966    0.015508   -0.078905
   10.700000    1.009053    0.867328    0.946221   -0.089303    0.043593   -0.064737
   10.800000    1.170406    1.052639    1.055979   -0.103280   -0.054656    0.055490
   10.900000    1.372749    1.156306    1.252165   -0.148067   -0.022571   -0.019804
   11.000000    1.401636    1.281998    1.184360   -0.222616    0.026375   -0.071731
   11.100000    1.623622    1.821294    1.378146   -0.334294    0.037085    0.085854
   11.200000    1.691031    1.848809    1.632609   -0.273276    0.062326    0.073321
   11.300000    1.548798    1.611310    1.653919   -0.203344    0.020375   -0.000020
   11.400000    1.510070    1.710733    1.322295   -0.057782    0.009456    0.032191
   11.500000    1.553975    1.692717    1.262959   -0.121444    0.023439    0.058268
   11.600000    1.638454    1.796038    1.275206   -0.220380    0.055145    0.179724
   11.700000    1.882011    1.902415    1.560575   -0.064088    0.228822    0.426150
   11.800000    1.628758    1.601749    1.475288   -0.046878    0.014550    0.335171
   11.900000    1.559085    1.715791    1.468401    0.026835    0.155423    0.312237
   12.000000    1.618018    1.845842    1.475645   -0.092516    0.026439    0.281784
   12.500000    1.355539    1.612743    1.341473   -0.083782    0.015688    0.173949
   13.000000    1.132533    1.107362    1.131030   -0.054580   -0.095509    0.089769
   13.500000    0.933538    0.979557    1.152773    0.017508   -0.056673   -0.094356
   14.000000    1.028211    0.837509    1.131055    0.023321   -0.012795   -0.034824
   14.500000    0.944706    0.880095    0.977406   -0.013895   -0.096041   -0.021190
   15.000000    0.919602    0.881872    0.868936   -0.029857   -0.032417   -0.052407
   15.500000    0.929802    0.957605    0.836055    0.027554   -0.034495   -0.030671
   16.000000    0.910279    0.955781    0.841450    0.037665    0.008508   -0.045069
   16.500000    0.977756    0.842634    0.907392    0.059062   -0.001643   -0.043300
   17.000000    0.906753    0.802475    0.855892    0.016448   -0.000397   -0.078832
   17.500000    1.064162    0.878773    0.903010    0.041952   -0.038288   -0.118390
   18.000000    1.038287    0.889826    0.930246    0.031244    0.017373   -0.105028
   18.500000    0.990146    0.913782    0.947072   -0.014255    0.018985   -0.025927
   19.000000    1.087360    0.976657    0.988424    0.027370   -0.032552   -0.068311
   19.500000    1.013614    0.963004    0.959269    0.029038   -0.007823   -0.035102
   20.000000    1.051665    1.045871    0.964854    0.033349    0.009343   -0.036095
   20.500000    1.038429    1.101303    0.992822    0.027706   -0.014063   -0.062384
   21.000000    1.096081    1.054379    1.029075    0.066617   -0.007525   -0.003799
   21.500000    1.043196    1.070952    0.976176    0.002512    0.030537   -0.043360
   22.000000    1.033969    1.066422    1.007315   -0.018263    0.008116   -0.042133
   22.500000    1.025203    1.030022    0.974542    0.009928    0.019394   -0.026507
   23.000000    1.026987    1.033769    0.946392    0.027399    0.033717   -0.043537
   23.500000    0.933619    0.902342    0.804526   -0.016646   -0.010188   -0.006004
```

Every transition under 30 eV was moved up by the 1.238 eV that brings the gap to HSE06's, with its dipole kept, and ε₁ was found again. That takes the mean static permittivity from 2.40 to 2.25, with principal values from 2.14 to 2.37.

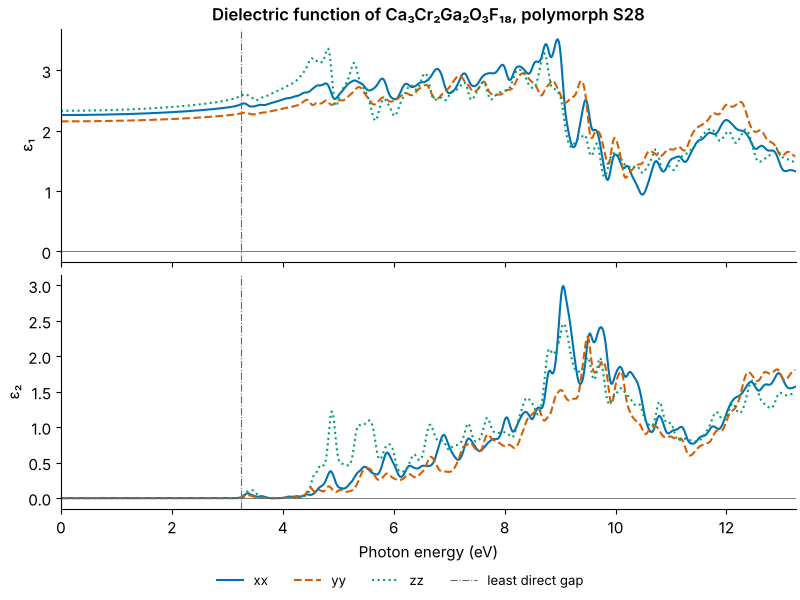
The real (top) and imaginary (bottom) diagonal parts of the dielectric tensor from independent transitions in r²SCAN+rVV10+U, moved up by 1.24 eV to HSE06's gap, smoothed by 0.05 eV.

The table gives the tensor that results, in the axes above, each value as a mean over 0.02 eV. The complex index is n + ik = √ε, the absorption coefficient is α = 4πk/λ, and the reflectance face on is |(√ε − 1)/(√ε + 1)|². In the table n, k and α are those of the mean of the tensor's diagonal, and R is the mean over its three principal polarisations.

| Energy (eV) | ε₁ xx | ε₁ yy | ε₁ zz | ε₁ xy | ε₁ xz | ε₁ yz | ε₂ xx | ε₂ yy | ε₂ zz | ε₂ xy | ε₂ xz | ε₂ yz | n | k | α (1/µm) | R (%) |
| --- | --- | --- | --- | --- | --- | --- | --- | --- | --- | --- | --- | --- | --- | --- | --- | --- |
| 0.0 | 2.26 | 2.16 | 2.33 | -0.03 | 0.05 | -0.05 | 0.00 | 0.00 | 0.00 | 0.00 | 0.00 | 0.00 | 1.500 | 0.000 | 0.00 | 4.0 |
| 0.5 | 2.26 | 2.16 | 2.34 | -0.03 | 0.05 | -0.05 | 0.00 | 0.00 | 0.00 | 0.00 | 0.00 | 0.00 | 1.501 | 0.000 | 0.00 | 4.0 |
| 1.0 | 2.27 | 2.17 | 2.35 | -0.03 | 0.06 | -0.05 | 0.00 | 0.00 | 0.00 | 0.00 | 0.00 | 0.00 | 1.504 | 0.000 | 0.00 | 4.0 |
| 1.5 | 2.29 | 2.18 | 2.37 | -0.03 | 0.06 | -0.05 | 0.00 | 0.00 | 0.00 | 0.00 | 0.00 | 0.00 | 1.509 | 0.000 | 0.00 | 4.1 |
| 2.0 | 2.31 | 2.20 | 2.39 | -0.03 | 0.06 | -0.05 | 0.00 | 0.00 | 0.00 | 0.00 | 0.00 | 0.00 | 1.516 | 0.000 | 0.00 | 4.2 |
| 2.3 | 2.33 | 2.21 | 2.42 | -0.03 | 0.07 | -0.05 | 0.00 | 0.00 | 0.00 | 0.00 | 0.00 | 0.00 | 1.522 | 0.000 | 0.00 | 4.3 |
| 2.4 | 2.33 | 2.21 | 2.43 | -0.03 | 0.07 | -0.05 | 0.00 | 0.00 | 0.00 | 0.00 | 0.00 | 0.00 | 1.525 | 0.000 | 0.00 | 4.3 |
| 2.5 | 2.34 | 2.22 | 2.44 | -0.03 | 0.07 | -0.05 | 0.00 | 0.00 | 0.00 | 0.00 | 0.00 | 0.00 | 1.527 | 0.000 | 0.00 | 4.4 |
| 2.6 | 2.35 | 2.23 | 2.45 | -0.03 | 0.07 | -0.05 | 0.00 | 0.00 | 0.00 | 0.00 | 0.00 | 0.00 | 1.530 | 0.000 | 0.00 | 4.4 |
| 2.7 | 2.36 | 2.23 | 2.46 | -0.03 | 0.07 | -0.06 | 0.00 | 0.00 | 0.00 | 0.00 | 0.00 | 0.00 | 1.533 | 0.000 | 0.00 | 4.4 |
| 2.8 | 2.37 | 2.24 | 2.47 | -0.03 | 0.08 | -0.06 | 0.00 | 0.00 | 0.00 | 0.00 | 0.00 | 0.00 | 1.536 | 0.000 | 0.00 | 4.5 |
| 2.9 | 2.38 | 2.25 | 2.49 | -0.03 | 0.08 | -0.06 | 0.00 | 0.00 | 0.00 | 0.00 | 0.00 | 0.00 | 1.540 | 0.000 | 0.00 | 4.5 |
| 3.0 | 2.39 | 2.26 | 2.51 | -0.03 | 0.08 | -0.06 | 0.00 | 0.00 | 0.00 | 0.00 | 0.00 | 0.00 | 1.544 | 0.000 | 0.00 | 4.6 |
| 3.1 | 2.40 | 2.27 | 2.53 | -0.03 | 0.08 | -0.06 | 0.00 | 0.00 | 0.00 | 0.00 | 0.00 | 0.00 | 1.548 | 0.000 | 0.00 | 4.6 |
| 3.2 | 2.42 | 2.28 | 2.56 | -0.03 | 0.08 | -0.07 | 0.00 | 0.00 | 0.00 | 0.00 | 0.00 | 0.00 | 1.555 | 0.000 | 0.00 | 4.7 |
| 3.3 | 2.45 | 2.30 | 2.59 | -0.01 | 0.07 | -0.08 | 0.00 | 0.00 | 0.01 | 0.00 | 0.00 | 0.00 | 1.563 | 0.002 | 0.06 | 4.8 |
| 3.4 | 2.38 | 2.29 | 2.57 | -0.08 | 0.20 | 0.01 | 0.01 | 0.01 | 0.01 | 0.00 | 0.01 | 0.01 | 1.554 | 0.003 | 0.10 | 4.7 |
| 3.5 | 2.39 | 2.27 | 2.41 | -0.05 | 0.05 | -0.04 | 0.04 | 0.01 | 0.14 | -0.01 | 0.06 | -0.02 | 1.536 | 0.021 | 0.73 | 4.5 |
| 3.6 | 2.47 | 2.31 | 2.59 | -0.07 | 0.14 | -0.07 | 0.01 | 0.00 | 0.01 | 0.00 | 0.01 | 0.00 | 1.567 | 0.002 | 0.07 | 4.9 |
| 3.7 | 2.43 | 2.31 | 2.57 | -0.04 | 0.09 | -0.05 | 0.00 | 0.00 | 0.00 | 0.00 | 0.00 | 0.00 | 1.561 | 0.000 | 0.00 | 4.8 |
| 3.8 | 2.46 | 2.33 | 2.62 | -0.04 | 0.11 | -0.06 | 0.00 | 0.00 | 0.00 | 0.00 | 0.00 | 0.00 | 1.571 | 0.000 | 0.00 | 4.9 |
| 3.9 | 2.49 | 2.34 | 2.66 | -0.05 | 0.12 | -0.06 | 0.00 | 0.00 | 0.00 | 0.00 | 0.00 | 0.00 | 1.580 | 0.000 | 0.00 | 5.1 |
| 4.0 | 2.52 | 2.37 | 2.70 | -0.05 | 0.13 | -0.06 | 0.00 | 0.00 | 0.00 | 0.00 | 0.00 | 0.00 | 1.590 | 0.000 | 0.00 | 5.2 |
| 4.1 | 2.55 | 2.39 | 2.75 | -0.05 | 0.14 | -0.07 | 0.09 | 0.06 | 0.04 | -0.06 | -0.03 | 0.02 | 1.601 | 0.019 | 0.80 | 5.3 |
| 4.2 | 2.56 | 2.41 | 2.79 | -0.04 | 0.16 | -0.07 | 0.01 | 0.00 | 0.01 | 0.00 | 0.00 | 0.00 | 1.609 | 0.003 | 0.11 | 5.4 |
| 4.3 | 2.56 | 2.42 | 2.87 | -0.04 | 0.19 | -0.08 | 0.00 | 0.00 | 0.00 | 0.00 | 0.00 | 0.00 | 1.618 | 0.000 | 0.00 | 5.6 |
| 4.4 | 2.69 | 2.51 | 3.00 | -0.02 | 0.19 | -0.10 | 0.07 | 0.04 | 0.06 | 0.04 | -0.02 | 0.00 | 1.653 | 0.017 | 0.75 | 6.1 |
| 4.5 | 2.64 | 2.41 | 3.26 | -0.04 | 0.32 | -0.03 | 0.03 | 0.67 | 0.05 | -0.08 | 0.01 | -0.11 | 1.666 | 0.076 | 3.46 | 6.5 |
| 4.6 | 2.72 | 2.51 | 2.83 | -0.06 | 0.20 | -0.08 | 0.01 | 0.01 | 0.03 | 0.00 | 0.01 | 0.00 | 1.640 | 0.005 | 0.21 | 5.9 |
| 4.7 | 2.69 | 2.41 | 2.89 | -0.08 | 0.20 | -0.18 | 0.13 | 0.06 | 0.45 | 0.06 | 0.19 | 0.10 | 1.632 | 0.066 | 3.13 | 5.9 |
| 4.8 | 2.91 | 2.65 | 3.47 | -0.15 | 0.46 | -0.10 | 0.11 | 0.05 | 0.26 | 0.00 | 0.13 | 0.03 | 1.736 | 0.040 | 1.94 | 7.2 |
| 4.9 | 2.54 | 2.44 | 2.85 | -0.12 | 0.00 | -0.20 | 0.46 | 0.13 | 1.45 | 0.15 | 0.60 | 0.20 | 1.629 | 0.209 | 10.39 | 6.9 |
| 5.0 | 2.57 | 2.53 | 2.38 | -0.21 | -0.16 | -0.37 | 0.09 | 0.12 | 0.23 | -0.05 | 0.03 | -0.08 | 1.580 | 0.046 | 2.32 | 5.1 |
| 5.1 | 2.67 | 2.47 | 2.60 | -0.13 | 0.02 | -0.19 | 0.13 | 0.12 | 0.61 | -0.06 | 0.22 | -0.20 | 1.608 | 0.090 | 4.63 | 5.7 |
| 5.2 | 2.83 | 2.61 | 2.83 | -0.17 | 0.10 | -0.26 | 0.23 | 0.11 | 0.52 | -0.06 | 0.16 | -0.03 | 1.662 | 0.086 | 4.56 | 6.3 |
| 5.3 | 2.90 | 2.70 | 3.19 | -0.11 | 0.17 | -0.36 | 0.35 | 0.14 | 1.17 | -0.12 | 0.49 | -0.23 | 1.719 | 0.161 | 8.65 | 7.6 |
| 5.4 | 2.82 | 2.79 | 2.76 | -0.22 | 0.02 | -0.39 | 0.26 | 0.26 | 0.67 | -0.12 | 0.29 | -0.32 | 1.674 | 0.118 | 6.47 | 6.6 |
| 5.5 | 2.62 | 2.57 | 2.62 | 0.00 | -0.09 | -0.07 | 0.34 | 0.15 | 0.53 | -0.12 | 0.15 | -0.17 | 1.617 | 0.105 | 5.85 | 5.8 |
| 5.6 | 2.64 | 2.39 | 2.29 | 0.10 | -0.21 | 0.31 | 0.28 | 0.41 | 1.06 | -0.20 | 0.34 | -0.50 | 1.572 | 0.185 | 10.53 | 6.4 |
| 5.7 | 2.72 | 2.48 | 2.28 | 0.02 | -0.17 | 0.13 | 0.22 | 0.20 | 0.39 | -0.06 | 0.10 | -0.13 | 1.581 | 0.085 | 4.94 | 5.2 |
| 5.8 | 2.90 | 2.56 | 2.61 | 0.04 | -0.03 | 0.11 | 0.53 | 0.29 | 0.69 | -0.11 | 0.24 | -0.09 | 1.647 | 0.152 | 8.91 | 6.4 |
| 5.9 | 2.53 | 2.46 | 2.38 | -0.01 | -0.23 | 0.04 | 0.90 | 0.43 | 0.80 | -0.09 | 0.35 | -0.05 | 1.583 | 0.225 | 13.47 | 6.1 |
| 6.0 | 2.58 | 2.54 | 1.95 | -0.02 | -0.48 | -0.10 | 0.29 | 0.22 | 0.30 | -0.01 | -0.04 | -0.09 | 1.537 | 0.087 | 5.31 | 4.6 |
| 6.1 | 2.63 | 2.63 | 2.55 | 0.03 | -0.12 | -0.04 | 0.22 | 0.18 | 0.29 | -0.06 | 0.02 | -0.08 | 1.615 | 0.072 | 4.42 | 5.6 |
| 6.2 | 2.78 | 2.57 | 2.62 | -0.04 | -0.13 | -0.06 | 0.32 | 0.29 | 0.28 | 0.01 | 0.01 | -0.07 | 1.632 | 0.090 | 5.67 | 5.9 |
| 6.3 | 2.65 | 2.50 | 2.74 | -0.17 | -0.02 | -0.05 | 0.46 | 0.26 | 0.48 | -0.04 | -0.07 | -0.04 | 1.625 | 0.123 | 7.83 | 5.9 |
| 6.4 | 2.81 | 2.67 | 2.59 | -0.11 | 0.03 | -0.14 | 0.39 | 0.26 | 0.41 | -0.15 | -0.02 | -0.03 | 1.643 | 0.107 | 6.95 | 6.1 |
| 6.5 | 2.85 | 2.74 | 2.93 | 0.00 | 0.07 | -0.17 | 0.41 | 0.35 | 0.40 | -0.10 | 0.02 | -0.04 | 1.689 | 0.114 | 7.48 | 6.7 |
| 6.6 | 2.92 | 2.93 | 3.03 | -0.01 | 0.10 | -0.37 | 0.44 | 0.54 | 0.93 | -0.10 | 0.17 | -0.28 | 1.730 | 0.185 | 12.35 | 7.6 |
| 6.7 | 2.88 | 2.50 | 2.34 | 0.03 | -0.07 | 0.09 | 0.33 | 0.53 | 0.80 | -0.05 | 0.07 | -0.41 | 1.614 | 0.171 | 11.62 | 6.2 |
| 6.8 | 3.07 | 2.48 | 2.62 | -0.08 | 0.15 | 0.20 | 0.75 | 0.48 | 0.75 | -0.05 | 0.19 | -0.19 | 1.662 | 0.199 | 13.70 | 6.7 |
| 6.9 | 2.84 | 2.65 | 2.56 | -0.07 | -0.01 | 0.11 | 1.13 | 0.45 | 1.00 | -0.33 | 0.51 | -0.18 | 1.659 | 0.259 | 18.13 | 7.4 |
| 7.0 | 2.68 | 2.72 | 2.67 | 0.04 | -0.23 | 0.10 | 0.82 | 0.41 | 0.52 | -0.24 | 0.07 | -0.04 | 1.650 | 0.176 | 12.50 | 6.5 |
| 7.1 | 2.69 | 2.91 | 2.62 | 0.04 | -0.22 | 0.17 | 0.48 | 0.40 | 0.66 | -0.07 | 0.11 | -0.10 | 1.662 | 0.155 | 11.14 | 6.6 |
| 7.2 | 2.86 | 2.89 | 2.72 | 0.04 | -0.04 | -0.02 | 0.50 | 0.43 | 0.83 | -0.11 | 0.15 | 0.06 | 1.690 | 0.174 | 12.71 | 7.1 |
| 7.3 | 3.14 | 2.80 | 3.10 | -0.12 | 0.05 | -0.10 | 0.83 | 0.67 | 1.03 | -0.27 | 0.26 | -0.09 | 1.753 | 0.241 | 17.83 | 8.2 |
| 7.4 | 2.58 | 2.48 | 2.23 | 0.27 | -0.21 | -0.02 | 0.95 | 1.01 | 1.01 | -0.36 | 0.06 | -0.03 | 1.590 | 0.312 | 23.43 | 6.8 |
| 7.5 | 2.64 | 2.62 | 2.69 | 0.28 | -0.12 | -0.05 | 0.69 | 0.78 | 0.79 | -0.15 | -0.09 | 0.05 | 1.644 | 0.230 | 17.46 | 6.7 |
| 7.6 | 2.87 | 2.72 | 2.71 | 0.23 | -0.06 | 0.00 | 0.62 | 0.49 | 0.85 | 0.04 | 0.09 | -0.06 | 1.675 | 0.195 | 14.99 | 6.9 |
| 7.7 | 2.99 | 2.50 | 2.54 | 0.26 | 0.00 | 0.08 | 0.76 | 0.94 | 1.32 | 0.07 | 0.05 | -0.07 | 1.664 | 0.302 | 23.59 | 7.5 |
| 7.8 | 2.89 | 2.52 | 2.54 | 0.19 | 0.04 | -0.08 | 0.94 | 0.74 | 0.93 | 0.19 | 0.36 | 0.00 | 1.648 | 0.263 | 20.82 | 7.0 |
| 7.9 | 2.97 | 2.54 | 2.56 | 0.01 | -0.11 | 0.00 | 0.78 | 0.80 | 0.78 | 0.20 | 0.12 | -0.14 | 1.658 | 0.237 | 18.98 | 6.9 |
| 8.0 | 3.44 | 2.75 | 2.84 | 0.01 | -0.09 | 0.07 | 0.97 | 0.61 | 0.77 | 0.35 | 0.10 | -0.09 | 1.750 | 0.223 | 18.12 | 8.1 |
| 8.1 | 2.80 | 2.70 | 2.78 | -0.28 | -0.11 | -0.01 | 1.04 | 0.94 | 0.99 | 0.09 | 0.21 | -0.08 | 1.687 | 0.293 | 24.04 | 7.7 |
| 8.2 | 3.14 | 2.78 | 3.05 | -0.29 | -0.12 | -0.02 | 0.96 | 0.66 | 0.86 | 0.01 | 0.15 | -0.01 | 1.745 | 0.237 | 19.67 | 8.1 |
| 8.3 | 3.20 | 2.93 | 3.08 | -0.04 | -0.23 | -0.09 | 1.14 | 0.95 | 1.11 | -0.23 | 0.16 | -0.15 | 1.778 | 0.301 | 25.28 | 9.0 |
| 8.4 | 3.01 | 3.10 | 2.63 | 0.08 | -0.46 | 0.16 | 1.26 | 1.38 | 1.55 | -0.34 | 0.32 | 0.04 | 1.752 | 0.398 | 33.91 | 9.8 |
| 8.5 | 3.03 | 2.86 | 2.73 | -0.05 | -0.42 | -0.18 | 1.07 | 1.44 | 1.43 | 0.02 | 0.04 | -0.11 | 1.737 | 0.378 | 32.55 | 9.1 |
| 8.6 | 3.15 | 2.80 | 2.84 | 0.25 | -0.34 | 0.09 | 1.32 | 1.44 | 1.13 | 0.04 | -0.01 | -0.12 | 1.751 | 0.370 | 32.29 | 9.1 |
| 8.7 | 3.30 | 2.56 | 3.38 | -0.08 | -0.46 | -0.26 | 1.12 | 0.83 | 1.29 | 0.06 | 0.08 | -0.24 | 1.782 | 0.303 | 26.72 | 8.9 |
| 8.8 | 3.20 | 2.62 | 2.86 | 0.10 | -0.48 | 0.05 | 2.61 | 1.18 | 2.45 | 0.16 | -1.02 | -0.28 | 1.797 | 0.579 | 51.62 | 11.7 |
| 8.9 | 3.53 | 2.76 | 3.12 | -0.23 | -0.40 | -0.15 | 1.84 | 1.81 | 2.08 | 0.27 | 0.27 | -0.41 | 1.845 | 0.518 | 46.72 | 11.9 |
| 9.0 | 3.69 | 2.68 | 2.68 | -0.05 | -1.12 | 0.14 | 2.24 | 1.55 | 1.96 | -0.17 | -0.53 | -0.17 | 1.814 | 0.528 | 48.13 | 11.4 |
| 9.1 | 2.20 | 2.47 | 2.07 | -0.29 | 0.52 | 0.03 | 2.42 | 1.23 | 2.10 | -0.02 | -0.58 | -0.30 | 1.612 | 0.594 | 54.81 | 11.0 |
| 9.2 | 1.40 | 2.61 | 1.46 | -0.37 | 0.62 | 0.38 | 2.11 | 1.30 | 1.83 | -0.22 | 0.19 | -0.33 | 1.475 | 0.593 | 55.25 | 10.8 |
| 9.3 | 1.55 | 2.39 | 1.75 | 0.04 | -0.38 | 0.58 | 1.87 | 1.43 | 1.83 | -0.28 | -0.18 | -0.06 | 1.492 | 0.573 | 54.05 | 9.4 |
| 9.4 | 2.20 | 2.88 | 1.72 | -0.07 | -0.23 | 0.67 | 1.75 | 1.90 | 1.89 | -0.38 | -0.68 | 0.21 | 1.611 | 0.573 | 54.61 | 9.8 |
| 9.5 | 2.66 | 2.46 | 1.84 | 0.50 | 0.09 | -0.20 | 3.07 | 3.66 | 2.84 | -0.42 | -1.22 | 0.93 | 1.770 | 0.901 | 86.77 | 16.5 |
| 9.6 | 2.02 | 2.20 | 1.62 | 0.28 | 0.43 | -0.38 | 1.79 | 1.53 | 1.60 | -0.24 | -0.21 | 0.04 | 1.499 | 0.547 | 53.19 | 9.1 |
| 9.7 | 1.84 | 1.90 | 2.31 | 0.57 | 0.35 | -0.44 | 2.49 | 1.81 | 2.02 | -0.36 | -0.02 | 0.05 | 1.571 | 0.671 | 66.01 | 11.9 |
| 9.8 | 1.27 | 1.61 | 1.07 | -0.01 | 0.22 | 0.09 | 2.21 | 1.45 | 1.58 | 0.35 | -0.22 | -0.18 | 1.325 | 0.661 | 65.63 | 9.4 |
| 9.9 | 1.12 | 1.16 | 1.51 | -0.15 | 0.44 | 0.02 | 1.21 | 0.82 | 1.07 | -0.16 | 0.10 | -0.01 | 1.204 | 0.429 | 43.04 | 4.9 |
| 10.0 | 1.58 | 1.99 | 1.44 | 0.12 | -0.06 | -0.04 | 1.72 | 2.03 | 1.35 | 0.66 | -0.08 | -0.54 | 1.424 | 0.596 | 60.44 | 8.5 |
| 10.1 | 1.49 | 1.84 | 1.51 | 0.20 | -0.25 | 0.23 | 2.37 | 2.39 | 1.75 | 0.71 | 0.07 | -0.77 | 1.469 | 0.739 | 75.67 | 11.8 |
| 10.2 | 1.59 | 1.32 | 1.38 | -0.21 | -0.20 | 0.66 | 1.41 | 1.12 | 0.99 | 0.02 | -0.22 | -0.13 | 1.280 | 0.458 | 47.38 | 6.3 |
| 10.3 | 1.21 | 1.40 | 1.33 | 0.15 | 0.35 | 0.41 | 1.52 | 1.00 | 1.05 | -0.06 | -0.01 | 0.09 | 1.241 | 0.479 | 49.99 | 6.1 |
| 10.4 | 1.06 | 1.45 | 1.49 | 0.01 | 0.26 | 0.22 | 1.60 | 1.01 | 1.09 | 0.14 | 0.15 | 0.28 | 1.255 | 0.491 | 51.80 | 6.0 |
| 10.5 | 0.85 | 1.40 | 1.24 | -0.02 | 0.05 | -0.07 | 1.15 | 0.77 | 0.93 | 0.11 | 0.23 | 0.14 | 1.156 | 0.411 | 43.75 | 4.3 |
| 10.6 | 1.19 | 1.87 | 1.49 | -0.09 | -0.17 | 0.07 | 0.89 | 0.81 | 0.87 | -0.07 | 0.05 | 0.00 | 1.276 | 0.335 | 35.97 | 3.8 |
| 10.7 | 1.56 | 1.72 | 1.65 | 0.06 | -0.03 | -0.03 | 0.94 | 1.06 | 1.09 | -0.08 | -0.09 | 0.12 | 1.339 | 0.384 | 41.68 | 4.7 |
| 10.8 | 1.29 | 1.52 | 1.16 | 0.06 | -0.04 | -0.10 | 1.18 | 0.86 | 1.72 | 0.12 | 0.06 | -0.04 | 1.254 | 0.500 | 54.69 | 6.1 |
| 10.9 | 1.35 | 1.67 | 1.34 | 0.02 | 0.01 | 0.09 | 0.81 | 0.76 | 1.00 | 0.05 | 0.04 | -0.09 | 1.252 | 0.341 | 37.72 | 3.6 |
| 11.0 | 1.59 | 1.71 | 1.42 | 0.10 | -0.01 | 0.09 | 1.00 | 0.91 | 1.18 | 0.12 | -0.11 | -0.03 | 1.315 | 0.392 | 43.70 | 4.7 |
| 11.1 | 1.56 | 1.69 | 1.37 | -0.11 | 0.01 | 0.06 | 0.91 | 0.75 | 0.69 | 0.16 | 0.03 | 0.05 | 1.277 | 0.307 | 34.55 | 3.4 |
| 11.2 | 1.57 | 1.68 | 1.57 | 0.00 | 0.01 | 0.09 | 1.08 | 0.92 | 0.88 | 0.18 | -0.12 | 0.03 | 1.319 | 0.364 | 41.34 | 4.3 |
| 11.3 | 1.49 | 1.76 | 1.66 | -0.15 | 0.03 | 0.13 | 0.70 | 0.55 | 0.82 | 0.16 | -0.06 | 0.04 | 1.306 | 0.265 | 30.35 | 3.2 |
| 11.4 | 1.67 | 2.01 | 1.70 | -0.20 | 0.09 | 0.10 | 0.73 | 0.62 | 0.80 | 0.03 | -0.08 | 0.08 | 1.364 | 0.262 | 30.27 | 3.7 |
| 11.5 | 1.88 | 2.11 | 1.82 | -0.16 | 0.07 | 0.00 | 0.88 | 0.73 | 0.75 | 0.05 | -0.02 | 0.05 | 1.419 | 0.277 | 32.26 | 4.3 |
| 11.6 | 1.88 | 2.12 | 1.96 | -0.20 | 0.05 | 0.01 | 0.85 | 0.77 | 0.92 | -0.04 | -0.01 | 0.04 | 1.441 | 0.295 | 34.63 | 4.7 |
| 11.7 | 2.01 | 2.22 | 2.04 | -0.18 | 0.05 | 0.02 | 0.97 | 0.73 | 0.96 | -0.04 | -0.06 | 0.01 | 1.477 | 0.300 | 35.55 | 5.1 |
| 11.8 | 1.90 | 2.33 | 2.00 | -0.15 | 0.06 | 0.09 | 0.99 | 1.02 | 1.23 | -0.03 | -0.05 | 0.05 | 1.487 | 0.363 | 43.40 | 5.9 |
| 11.9 | 2.09 | 2.29 | 1.77 | -0.16 | 0.10 | 0.01 | 0.94 | 0.92 | 1.12 | -0.07 | -0.08 | 0.12 | 1.471 | 0.338 | 40.75 | 5.5 |
| 12.0 | 2.19 | 2.49 | 1.92 | -0.19 | 0.23 | -0.07 | 1.23 | 1.10 | 1.18 | -0.12 | -0.03 | -0.06 | 1.532 | 0.382 | 46.48 | 6.6 |
| 12.1 | 2.10 | 2.32 | 2.04 | -0.29 | 0.05 | 0.08 | 1.37 | 1.23 | 1.49 | -0.06 | 0.07 | -0.02 | 1.533 | 0.444 | 54.51 | 7.4 |
| 12.2 | 2.00 | 2.44 | 1.81 | -0.17 | 0.08 | 0.10 | 1.43 | 1.27 | 1.16 | -0.21 | -0.04 | -0.01 | 1.506 | 0.428 | 52.91 | 6.8 |
| 12.3 | 2.00 | 2.49 | 2.00 | -0.13 | 0.19 | 0.01 | 1.52 | 1.64 | 1.23 | -0.34 | 0.02 | 0.05 | 1.546 | 0.473 | 58.97 | 7.8 |
| 12.4 | 1.90 | 2.12 | 2.05 | 0.11 | 0.14 | 0.07 | 1.67 | 1.87 | 1.69 | -0.46 | 0.08 | -0.04 | 1.532 | 0.568 | 71.43 | 9.1 |
| 12.5 | 1.63 | 1.95 | 1.61 | 0.07 | 0.09 | 0.12 | 1.58 | 1.66 | 1.72 | -0.16 | 0.02 | -0.07 | 1.436 | 0.575 | 72.91 | 8.4 |
| 12.6 | 1.77 | 2.03 | 1.42 | 0.11 | 0.17 | 0.05 | 1.52 | 1.68 | 1.40 | -0.01 | 0.05 | 0.08 | 1.425 | 0.538 | 68.68 | 7.7 |
| 12.7 | 1.69 | 1.85 | 1.51 | 0.01 | 0.18 | 0.09 | 1.67 | 1.88 | 1.37 | -0.17 | 0.05 | -0.02 | 1.419 | 0.577 | 74.26 | 8.2 |
| 12.8 | 1.68 | 1.78 | 1.60 | 0.04 | 0.29 | 0.15 | 1.59 | 1.73 | 1.25 | -0.22 | 0.11 | 0.00 | 1.407 | 0.542 | 70.32 | 7.6 |
| 12.9 | 1.68 | 1.78 | 1.85 | 0.23 | 0.31 | 0.16 | 1.74 | 1.81 | 1.44 | -0.16 | 0.38 | 0.18 | 1.448 | 0.574 | 75.00 | 8.5 |
| 13.0 | 1.35 | 1.53 | 1.53 | 0.17 | 0.06 | -0.03 | 1.66 | 1.60 | 1.47 | -0.06 | 0.34 | 0.06 | 1.346 | 0.586 | 77.19 | 7.9 |
| 13.1 | 1.35 | 1.68 | 1.52 | 0.12 | 0.00 | 0.08 | 1.55 | 1.70 | 1.41 | 0.05 | 0.30 | 0.08 | 1.358 | 0.572 | 75.88 | 7.8 |
| 13.2 | 1.35 | 1.56 | 1.45 | 0.03 | -0.10 | -0.10 | 1.52 | 1.76 | 1.46 | 0.02 | 0.30 | 0.14 | 1.341 | 0.588 | 78.70 | 8.0 |
| 13.5 | 1.10 | 1.35 | 1.32 | -0.03 | -0.07 | -0.07 | 1.57 | 1.71 | 1.52 | 0.04 | 0.25 | 0.06 | 1.284 | 0.624 | 85.35 | 8.4 |
| 14.0 | 1.06 | 0.85 | 1.19 | 0.05 | -0.13 | -0.05 | 1.33 | 1.39 | 1.23 | -0.12 | 0.11 | -0.01 | 1.163 | 0.566 | 80.24 | 7.1 |
| 14.5 | 1.06 | 1.03 | 1.27 | 0.07 | -0.21 | -0.03 | 0.99 | 1.00 | 1.18 | -0.01 | 0.02 | -0.05 | 1.152 | 0.458 | 67.29 | 5.0 |
| 15.0 | 1.22 | 1.16 | 1.19 | 0.08 | -0.08 | -0.01 | 1.08 | 0.93 | 1.22 | 0.00 | 0.02 | 0.00 | 1.182 | 0.456 | 69.29 | 4.9 |
| 15.5 | 1.27 | 1.25 | 1.09 | 0.04 | -0.08 | -0.08 | 0.88 | 0.89 | 1.09 | 0.01 | -0.01 | -0.09 | 1.170 | 0.406 | 63.82 | 4.0 |
| 16.0 | 1.16 | 1.27 | 1.06 | 0.01 | -0.01 | 0.04 | 0.92 | 0.89 | 0.89 | -0.04 | -0.07 | -0.04 | 1.148 | 0.393 | 63.69 | 3.7 |
| 16.5 | 1.39 | 1.52 | 1.43 | 0.10 | 0.04 | 0.17 | 0.90 | 0.84 | 0.88 | 0.03 | -0.07 | -0.03 | 1.253 | 0.349 | 58.36 | 3.7 |
| 17.0 | 1.09 | 0.70 | 1.03 | 0.28 | -0.24 | 0.17 | 1.01 | 0.88 | 1.09 | 0.03 | -0.15 | 0.00 | 1.074 | 0.462 | 79.61 | 5.8 |
| 17.5 | 1.21 | 1.15 | 1.16 | 0.05 | -0.07 | -0.02 | 0.96 | 0.89 | 0.87 | 0.07 | -0.07 | 0.00 | 1.152 | 0.394 | 69.91 | 3.7 |
| 18.0 | 1.22 | 1.21 | 1.17 | 0.00 | -0.07 | 0.03 | 0.84 | 0.83 | 0.83 | 0.00 | -0.07 | -0.02 | 1.154 | 0.361 | 65.89 | 3.2 |
| 18.5 | 1.29 | 1.22 | 1.24 | 0.01 | -0.08 | 0.04 | 1.00 | 0.89 | 0.91 | 0.03 | -0.10 | -0.02 | 1.185 | 0.392 | 73.59 | 3.8 |
| 19.0 | 1.16 | 1.26 | 1.20 | -0.01 | -0.01 | 0.04 | 0.97 | 0.83 | 0.93 | 0.01 | -0.09 | -0.01 | 1.166 | 0.389 | 74.95 | 3.7 |
| 19.5 | 1.16 | 1.25 | 1.13 | -0.02 | 0.08 | 0.03 | 1.03 | 0.89 | 0.98 | -0.03 | -0.07 | -0.01 | 1.162 | 0.416 | 82.13 | 4.2 |
| 20.0 | 1.18 | 1.30 | 1.16 | 0.02 | 0.00 | 0.04 | 1.04 | 0.93 | 0.97 | 0.01 | -0.04 | 0.03 | 1.177 | 0.416 | 84.29 | 4.2 |
| 20.5 | 1.22 | 1.25 | 1.15 | 0.02 | -0.04 | 0.01 | 1.01 | 0.96 | 0.94 | -0.02 | -0.02 | 0.01 | 1.174 | 0.413 | 85.82 | 4.1 |
| 21.0 | 1.20 | 1.23 | 1.14 | 0.06 | -0.04 | 0.06 | 1.07 | 0.96 | 1.00 | 0.01 | -0.07 | 0.00 | 1.173 | 0.430 | 91.60 | 4.4 |
| 21.5 | 1.15 | 1.37 | 1.24 | -0.40 | -0.13 | 0.30 | 1.04 | 1.04 | 0.99 | 0.07 | -0.03 | 0.00 | 1.199 | 0.427 | 92.99 | 5.1 |
| 22.0 | 1.03 | 1.02 | 1.02 | 0.05 | 0.07 | 0.01 | 1.08 | 1.12 | 1.06 | 0.06 | -0.03 | 0.02 | 1.122 | 0.484 | 107.99 | 5.3 |
| 22.5 | 0.96 | 1.02 | 0.95 | -0.02 | 0.01 | 0.01 | 1.11 | 1.07 | 0.99 | 0.03 | -0.03 | 0.00 | 1.099 | 0.481 | 109.78 | 5.2 |
| 23.0 | 1.03 | 1.07 | 0.99 | 0.08 | -0.08 | -0.02 | 1.14 | 1.08 | 0.93 | 0.03 | -0.06 | -0.01 | 1.119 | 0.468 | 109.18 | 5.0 |
| 23.5 | 0.85 | 0.87 | 0.90 | 0.02 | 0.02 | -0.01 | 0.98 | 0.98 | 0.94 | -0.02 | 0.00 | 0.00 | 1.043 | 0.463 | 110.23 | 4.9 |
| 24.0 | 0.78 | 0.83 | 0.82 | 0.02 | 0.04 | -0.01 | 0.97 | 1.01 | 0.95 | 0.01 | -0.04 | 0.00 | 1.019 | 0.478 | 116.18 | 5.3 |
| 24.5 | 0.79 | 0.80 | 0.86 | -0.02 | 0.08 | -0.03 | 0.92 | 0.96 | 0.80 | 0.04 | -0.02 | 0.01 | 1.006 | 0.443 | 110.12 | 4.7 |
| 25.0 | 0.78 | 0.78 | 0.87 | -0.04 | 0.07 | 0.01 | 0.90 | 0.92 | 0.86 | 0.00 | 0.02 | -0.02 | 1.004 | 0.445 | 112.84 | 4.8 |

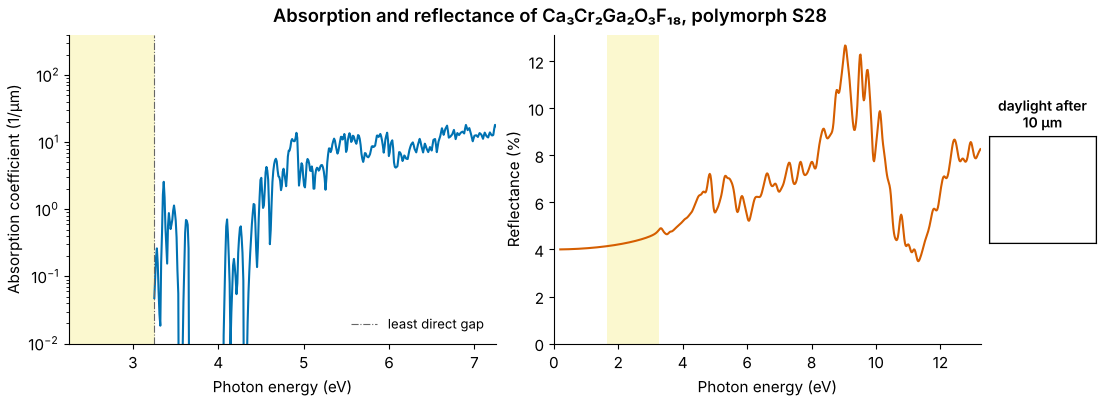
The absorption coefficient of the mean permittivity (left), and the reflectance face on as a mean over polarisations, smoothed by 0.05 eV (middle), moved up by 1.24 eV to HSE06's gap. Yellow marks the visible range. The square is the colour of daylight after 10 µm of the crystal, with no loss to reflection.

Daylight that has passed 10 µm of the crystal has the CIELAB coordinates L* 100, a* 0, b* 0, which is colourless. With no shift it has L* 75, a* 22, b* -32, which is violet. Daylight and the eye are the CIE's standards, D65 and the observer of 1931. Excitons, which are left out, absorb below the gap, and so could colour it.

These are the most prominent peaks of the mean ε₂ between bands below 13 eV, after smoothing by 0.1 eV. The shares are those of the transitions within 0.25 eV of each, by the shells on which they start and end.

| Energy (eV) | ε₂ | Largest shares |
| --- | --- | --- |
| 4.88 | 0.43 | F p → Cr d 57% and F p → O p 24% |
| 5.50 | 0.60 | F p → Cr d 53% and F p → O p 27% |
| 9.06 | 2.12 | F p → Cr d 45%, F p → O p 15% and F p → F p 8% |
| 9.56 | 2.00 | F p → Cr d 53% and F p → F p 11% |

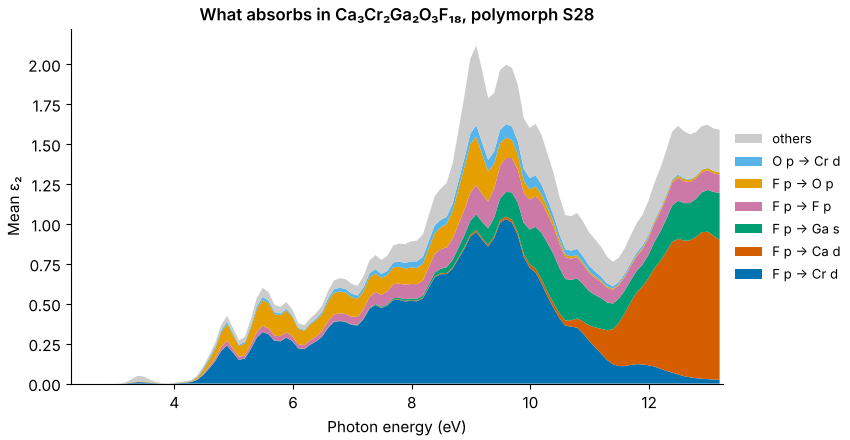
The mean ε₂, moved up by 1.24 eV to HSE06's gap, smoothed by 0.1 eV and split by the shells on which its transitions start and end. The shares are those at the coarser mesh's points, by the states' weights in the atoms' spheres.

#### Energy loss and films

A fast electron loses energy in proportion to −Im(1/ε), which peaks at a plasmon, where ε₁ passes through zero. A peak at which ε₁ stays far from zero comes from transitions between bands, and the main plasmon can lie above the range shown. Local fields, which are left out, move such peaks, and transitions above 30 eV count here only by their static part. The curve is highest near the end of its range, and isn't reliable there, since local fields can damp such a rise strongly and the calculated bands are running out.

A free-standing film of thickness d passes the share |(1 − r²) e^(iδ) / (1 − r² e^(2iδ))|² of the light, with r = (√ε − 1)/(√ε + 1) and δ = 2π √ε d/λ. The table gives it in %, for the mean permittivity.

| Wavelength (nm) | 50 nm | 200 nm | 1000 nm |
| --- | --- | --- | --- |
| 193 | 59.3 | 13.5 | 0.0 |
| 248 | 76.0 | 52.6 | 8.1 |
| 355 | 80.4 | 76.0 | 36.6 |
| 405 | 85.1 | 83.3 | 85.7 |
| 486 | 88.2 | 90.9 | 89.3 |
| 589 | 91.2 | 99.8 | 96.1 |
| 656 | 92.6 | 99.0 | 86.3 |
| 1064 | 96.8 | 85.5 | 95.6 |
| 1550 | 98.5 | 86.6 | 99.4 |
| 2500 | 99.4 | 92.4 | 94.3 |

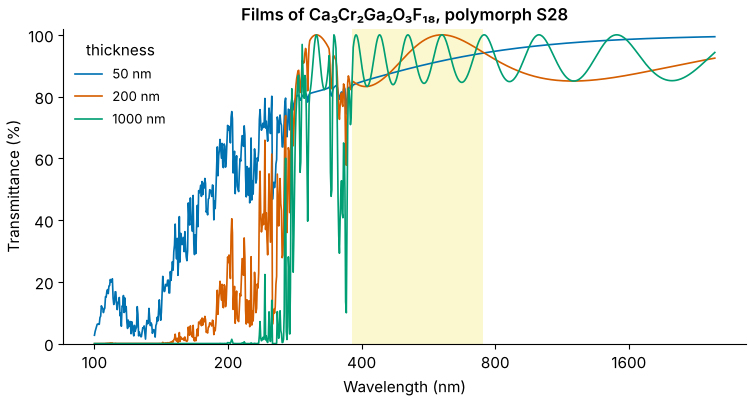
The transmittance of free-standing films of fine grains, with their interference fringes, moved up by 1.24 eV to HSE06's gap. Yellow marks the visible range.

#### Refractive index

Under the gap the principal indices are the roots of the tensor's eigenvalues, and the birefringence is the greatest less the least. The lattice's part, which lowers the index in the infrared, is left out.

| Wavelength (nm) | Least | Middle | Greatest | Mean | Birefringence |
| --- | --- | --- | --- | --- | --- |
| 405 | 1.499 | 1.534 | 1.604 | 1.546 | 0.106 |
| 486 | 1.486 | 1.519 | 1.579 | 1.528 | 0.094 |
| 589 | 1.478 | 1.510 | 1.565 | 1.518 | 0.087 |
| 656 | 1.475 | 1.507 | 1.560 | 1.514 | 0.085 |
| 1064 | 1.468 | 1.499 | 1.548 | 1.505 | 0.080 |
| 1550 | 1.466 | 1.496 | 1.544 | 1.502 | 0.078 |
| 2500 | 1.465 | 1.495 | 1.542 | 1.501 | 0.077 |
| 5000 | 1.464 | 1.495 | 1.541 | 1.500 | 0.077 |

The Abbe number is (n₅₈₉ − 1)/(n₄₈₆ − n₆₅₆) = 0.5180/0.01397 = 37. Infrared phonons and excitons, which are missing, would both lower it.

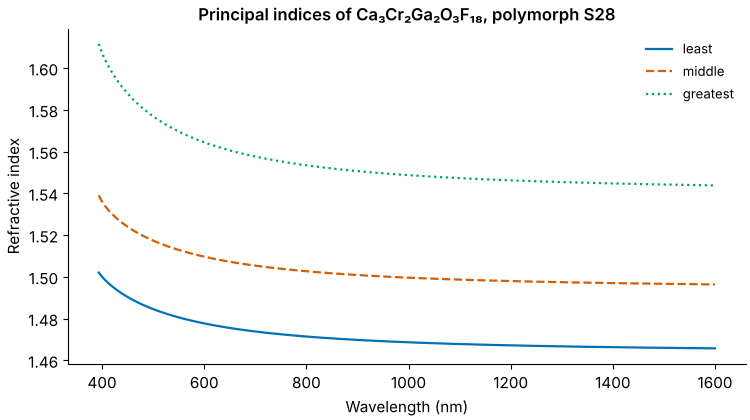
The three principal refractive indices where the crystal doesn't absorb by direct transitions, moved up by 1.24 eV to HSE06's gap. The lattice's part is left out.

Up to 2.44 eV the mean permittivity fits Sellmeier's form n² = 1.7655 + 0.4844 λ²/(λ² − 0.03570), with λ in µm, and misses by 3.2e-05 as a root mean square. From it come the group index, n − λ dn/dλ, and the dispersion of the group velocity, λ³/(2πc²) d²n/dλ². The lattice's part, which turns the dispersion negative in the infrared, is left out.

| Wavelength (nm) | Index | Group index | Dispersion (fs²/mm) |
| --- | --- | --- | --- |
| 589 | 1.518 | 1.559 | 146 |
| 656 | 1.515 | 1.546 | 122 |
| 1064 | 1.505 | 1.516 | 64 |
| 1550 | 1.502 | 1.507 | 41 |
| 2500 | 1.501 | 1.503 | 25 |

#### As a solar absorber

A film of thickness d with a mirror behind it absorbs the share 1 − exp(−2αd) of each energy in the standard spectrum AM1.5G (ASTM G173, 1000 W/m²), which gives its short-circuit current J. Its dark current is taken as the emission of a perfect absorber with its gap of 3.2491 eV, without spin–orbit coupling, at 300 K: J₀ = 2πq (kT)³ (x² + 2x + 2) exp(−x)/(h³c²) = 1.15e-48 mA/cm², with q the electron's charge and x the gap over kT. So a weak edge lowers the current, and isn't allowed to raise the open-circuit voltage, V = kT ln(J/J₀ + 1)/q. The efficiency is the greatest power on the diode's curve, J × V × the fill factor, over the sunlight's. All the sunlight above the gap would give 0.9 mA/cm² and 2.6%, which is Shockley and Queisser's limit. Defects, reflection and transport are left out.

| Thickness (nm) | J (mA/cm²) | Share of the light above the gap (%) | V (V) | Fill factor | Efficiency (%) |
| --- | --- | --- | --- | --- | --- |
| 50 | 0.03 | 4 | 2.766 | 0.947 | 0.1 |
| 100 | 0.06 | 7 | 2.783 | 0.948 | 0.2 |
| 200 | 0.12 | 12 | 2.798 | 0.948 | 0.3 |
| 500 | 0.23 | 24 | 2.815 | 0.948 | 0.6 |
| 1000 | 0.33 | 35 | 2.825 | 0.948 | 0.9 |
| 2000 | 0.44 | 46 | 2.832 | 0.948 | 1.2 |
| 5000 | 0.55 | 57 | 2.838 | 0.948 | 1.5 |

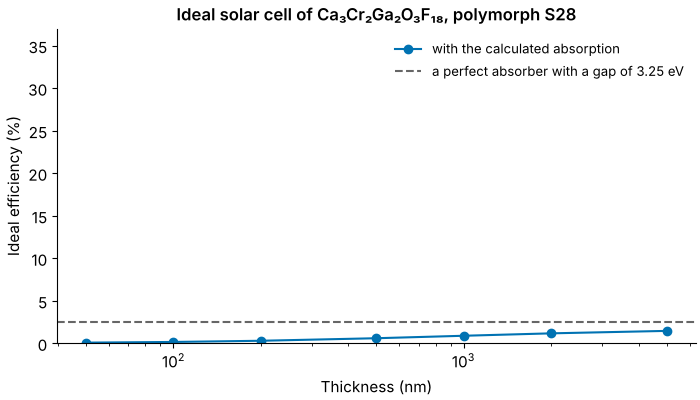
An ideal solar cell's efficiency against the film's thickness, with two passes of the light and a perfect absorber's dark current.

#### Error bars

Each value was found again from the coarser mesh's spectrum, and with the gap raised by its own error bar. Its error bar is the root of the sum of the two changes' squares. That covers the sampling of the Brillouin zone alone. The last column has each value with r²SCAN+rVV10+U's own gap, and so shows how much it hangs on the functional. Neither covers excitons, local fields or the lattice's motion.

|  | Finer mesh | Coarser mesh | Gap raised by its error bar | ± | Shifted by 1.54 eV | With no shift |
| --- | --- | --- | --- | --- | --- | --- |
| Mean electronic permittivity after the shift | 2.250 | 2.251 | 2.243 | 0.007 | 2.219 | 2.401 |
| Least principal permittivity | 2.143 | 2.141 | 2.137 | 0.006 | 2.117 | 2.269 |
| Greatest principal permittivity | 2.374 | 2.380 | 2.365 | 0.011 | 2.337 | 2.560 |
| Mean index at 589 nm | 1.5180 | 1.5184 | 1.5150 | 0.0030 | 1.5056 | – |
| Birefringence at 589 nm without local fields | 0.0872 | 0.0905 | 0.0860 | 0.0035 | 0.0823 | – |
| Abbe number | 37.1 | 36.8 | 38.2 | 1.2 | 42.1 | – |
| Energy at which absorption first reaches 1 per µm (eV) | 3.346 | 3.347 | 3.412 | 0.066 | 3.647 | 2.111 |
| Absorption 0.5 eV above the least direct gap (1/µm) | 0.00 | 0.00 | 0.00 | 0.00 | 0.00 | 0.00 |
| Absorption 1 eV above the least direct gap (1/µm) | 0.49 | 0.45 | 0.50 | 0.04 | 0.57 | 0.37 |
| Ideal solar efficiency of a 500 nm film (%) | 0.61 | 0.62 | 0.54 | 0.06 | 0.35 | 4.03 |
| Ideal solar efficiency of a 2 µm film (%) | 1.18 | 1.18 | 1.06 | 0.12 | 0.64 | 7.87 |
| Solar limit of a perfect absorber with the same gap (%) | 2.57 | 2.57 | 2.16 | 0.41 | 1.06 | 22.60 |
| Reflectance at 589 nm (%) | 4.24 | 4.24 | 4.20 | 0.04 | 4.08 | 5.60 |

The error bar of HSE06's gaps is the 0.0704 eV between its two meshes, and covers the mesh alone.

#### Limits

HSE06 ended with a net moment of 6.0 μB, against the spectrum's 2.0, so the shift is between two spin states.

The shift rests on HSE06. Another hybrid can give another gap, which the error bars don't cover.

Local fields differ between the axes, so they can change the birefringence by far more than its error bar here. A self-consistent response to a field includes them, and this spectrum doesn't.

Transitions within an open shell (d–d or f–f), which are weak but can set a crystal's colour, aren't described by independent electrons. Nor are the multiplets and the pull of a hole left in such a shell, so an edge that starts on one is rough.



Further known sources of error: the limited number of empty bands.

